# Simulated properties of K16CaPb11Br32O4, polymorph F1 (part 1 of 7)

The nominal charges in K16CaPb11Br32O4 are K +1, Ca +2, Pb +2, Br -1 and O -2. A structure search gave the polymorphs and their orderings their names. “The learned potential” is the interatomic potential of that search. PET-MAD and PET-OMat are open learned potentials, and are named wherever they're used. These logs supplement a report on the compound, whose other calculations supply the inputs that aren't derived here.

F1-1, one ordering of polymorph F1, as relaxed in r²SCAN+rVV10 with no U, in fractional coordinates:
P1; a 11.716, b 12.006, c 17.185, α 99.7, β 100.9, γ 115.5
K 0.653 0.109 0.617
K 0.877 0.738 0.737
K 0.007 0.112 0.132
K 0.856 0.420 0.368
K 0.696 0.971 0.323
K 0.177 0.820 0.020
K 0.109 0.232 0.950
K 0.030 0.508 0.637
K 0.641 0.102 0.110
K 0.331 0.565 0.341
K 0.880 0.737 0.232
K 0.997 0.098 0.625
K 0.860 0.419 0.865
K 0.708 0.997 0.828
K 0.180 0.821 0.522
K 0.031 0.514 0.131
Ca 0.699 0.748 0.967
Pb 0.465 0.336 0.175
Pb 0.548 0.399 0.973
Pb 0.699 0.757 0.471
Pb 0.455 0.609 0.088
Pb 0.325 0.957 0.321
Pb 0.350 0.550 0.855
Pb 0.454 0.324 0.669
Pb 0.549 0.403 0.474
Pb 0.450 0.604 0.584
Pb 0.328 0.953 0.819
Pb 0.106 0.245 0.446
Br 0.730 0.873 0.649
Br 0.111 0.691 0.322
Br 0.937 0.217 0.288
Br 0.370 0.114 0.022
Br 0.362 0.795 0.197
Br 0.183 0.533 0.975
Br 0.860 0.217 0.499
Br 0.130 0.943 0.689
Br 0.510 0.854 0.937
Br 0.607 0.630 0.284
Br 0.745 0.413 0.176
Br 0.300 0.280 0.837
Br 0.562 0.159 0.291
Br 0.560 0.166 0.793
Br 0.228 0.392 0.153
Br 0.870 0.631 0.521
Br 0.737 0.873 0.137
Br 0.110 0.694 0.824
Br 0.931 0.226 0.772
Br 0.932 0.928 0.933
Br 0.980 0.959 0.418
Br 0.169 0.527 0.478
Br 0.851 0.224 0.007
Br 0.128 0.939 0.184
Br 0.505 0.869 0.443
Br 0.596 0.621 0.788
Br 0.739 0.418 0.672
Br 0.294 0.268 0.343
Br 0.364 0.797 0.696
Br 0.380 0.109 0.524
Br 0.220 0.382 0.652
Br 0.856 0.624 0.017
O 0.515 0.579 0.965
O 0.452 0.417 0.569
O 0.531 0.585 0.474
O 0.472 0.430 0.076
K has 6 to 8 Br/O at 2.84–3.79 Å (uncounted ones from 3.81); Ca has 6 Br/O at 2.22–3.01 Å; Pb has 3 to 6 Br/O at 2.17–3.39 Å (uncounted ones from 3.35).
By those neighbours, the K polyhedra share corners, edges and faces with one another and form a three-dimensional network; no two Ca share an anion; the Pb polyhedra share corners and edges with one another and form isolated groups and chains. All the bonds between cations and anions together form a three-dimensional network.

A calculation below may use another cell or other axes, or relax the structure again.

## Charges and bonding of K16CaPb11Br32O4 in polymorph F1

Values are weighted means over 2 orderings of this polymorph, ordering F1-1 (P1) (77%) and ordering F1-40 (P1) (23%), which together stand for 100% of its weight at 300 K. Each one's share includes the orderings that it stands for, which have no DFT of their own.

Bader's analysis divides space at the surfaces across which the electron density has no gradient, so that each nucleus has a basin. The basins were found in the density of all electrons, rebuilt from the projector-augmented waves, with the weights of Yu and Trinkle in critic2. The smooth valence density was then added up in them, since a grid can't resolve the cusps at the nuclei.

### Ordering F1-1 (P1)

The cell has 64 atoms, and these vectors in Å, which fix the axes x, y and z and all fractional coordinates: a₁ = (11.7165, -0.0068, 0.0045); a₂ = (-5.1591, 10.8412, 0.0235); a₃ = (-3.2673, -4.8123, 16.1711). The density is that of r²SCAN+rVV10 in VASP at 600 eV, on a 2×2×1 mesh of k-points, and is tabulated on a grid of 180×180×250 points.

```
       N       E                     dE             d eps       ncg     rms          rms(c)
DAV:   1    -0.129713817085E+04   -0.12971E+04   -0.10118E+01  3312   0.133E+01    0.312E+00
DAV:   2    -0.129700334246E+04    0.13483E+00   -0.17702E+00  4248   0.721E+00    0.268E+00
DAV:   3    -0.129699726432E+04    0.60781E-02   -0.33032E-01  4872   0.187E+00    0.162E+00
DAV:   4    -0.129698571404E+04    0.11550E-01   -0.59905E-02  4376   0.102E+00    0.774E-01
DAV:   5    -0.129698208392E+04    0.36301E-02   -0.40599E-02  4432   0.585E-01    0.265E-01
DAV:   6    -0.129698229128E+04   -0.20737E-03   -0.18052E-02  4816   0.446E-01    0.244E-01
DAV:   7    -0.129698169811E+04    0.59317E-03   -0.34804E-03  4256   0.204E-01    0.152E-01
DAV:   8    -0.129698135992E+04    0.33819E-03   -0.19638E-03  4376   0.134E-01    0.538E-02
DAV:   9    -0.129698133293E+04    0.26988E-04   -0.30887E-04  3952   0.584E-02    0.353E-02
DAV:  10    -0.129698130236E+04    0.30572E-04   -0.66487E-05  2712   0.390E-02    0.126E-02
DAV:  11    -0.129698130205E+04    0.31100E-06   -0.97632E-05  2848   0.291E-02
   1 F= -.12969813E+04 E0= -.12969813E+04  d E =-.138080E-87
```

This is critic2's table, with the atoms in order of atomic number. Volumes are in bohr³, each of 0.14818 Å³. The last column has the valence electrons in each basin, and the columns cp, ncp and mult, which label the sites, aren't used. Nor are Pop and Lap, the sums of the whole density and its Laplacian, which the cusps spoil.

```
* Integrated atomic properties
# Integrable properties 1 to 4
# Id   cp   ncp   Name  Z   mult     Volume            Pop             Lap          electrons
  1    1    1      O    8   --   9.87742726E+01  9.27744618E+00 -1.67724673E+01  7.28780334E+00
  2    2    2      O    8   --   1.01987406E+02  9.23432377E+00  1.93105913E+01  7.21792480E+00
  3    3    3      O    8   --   1.06779005E+02  9.20181257E+00  5.28366787E+00  7.23324372E+00
  4    4    4      O    8   --   1.05503502E+02  9.22093447E+00  4.97028218E+00  7.21961514E+00
  5    5    5      K    19  --   1.51350551E+02  1.77349795E+01 -3.09223154E+00  8.15168884E+00
  6    6    6      K    19  --   1.50007851E+02  1.85731130E+01  8.41339266E-01  8.15749593E+00
  7    7    7      K    19  --   1.46568401E+02  1.89766815E+01 -9.65236117E-01  8.16587320E+00
  8    8    8      K    19  --   1.51903889E+02  1.80761190E+01  6.64757166E-01  8.15251834E+00
  9    9    9      K    19  --   1.46237913E+02  1.79268266E+01  2.10254688E-01  8.15371995E+00
  10   10   10     K    19  --   1.55184651E+02  1.81714248E+01 -6.15165566E+00  8.14596064E+00
  11   11   11     K    19  --   1.48983812E+02  1.76334053E+01 -7.66459344E-01  8.15889184E+00
  12   12   12     K    19  --   1.51984425E+02  1.78878194E+01 -1.73208329E-01  8.14918338E+00
  13   13   13     K    19  --   1.55604289E+02  1.76232314E+01  5.35084091E-01  8.14729015E+00
  14   14   14     K    19  --   1.43161987E+02  1.77498749E+01  1.42777297E+00  8.15455863E+00
  15   15   15     K    19  --   1.47186479E+02  1.78863932E+01  7.47200988E-01  8.16013021E+00
  16   16   16     K    19  --   1.46486742E+02  1.76890003E+01  7.33109252E-03  8.16640148E+00
  17   17   17     K    19  --   1.52842051E+02  1.75998035E+01 -1.84384397E+00  8.15325013E+00
  18   18   18     K    19  --   1.45885425E+02  1.80378135E+01 -1.23431603E+00  8.16152599E+00
  19   19   19     K    19  --   1.52969141E+02  1.75697905E+01 -8.36281563E-01  8.14630940E+00
  20   20   20     K    19  --   1.52454557E+02  1.79438344E+01  6.90679338E-01  8.15236931E+00
  21   21   21     Ca   20  --   9.29283180E+01  1.84657598E+01  9.79299471E-01  8.44754867E+00
  22   22   22     Br   35  --   2.67354797E+02  3.50853491E+01  2.78400663E+00  7.73315379E+00
  23   23   23     Br   35  --   2.86423876E+02  3.43107827E+01 -1.70931134E+00  7.77081671E+00
  24   24   24     Br   35  --   2.81515091E+02  3.69266261E+01  1.89119754E+00  7.71343920E+00
  25   25   25     Br   35  --   3.02844392E+02  3.42594678E+01 -4.09367555E-01  7.73287003E+00
  26   26   26     Br   35  --   2.82415673E+02  3.58444563E+01 -8.99967278E-01  7.70119421E+00
  27   27   27     Br   35  --   2.55737684E+02  3.78777174E+01  5.35987326E+00  7.70773184E+00
  28   28   28     Br   35  --   2.91532905E+02  3.53472593E+01  4.44830830E+00  7.76442929E+00
  29   29   29     Br   35  --   2.90655551E+02  3.42887434E+01  1.34881528E+00  7.70226209E+00
  30   30   30     Br   35  --   2.77525911E+02  3.54526937E+01 -8.50528529E+00  7.75583183E+00
  31   31   31     Br   35  --   2.70653435E+02  3.52872248E+01 -3.86679133E-01  7.71521609E+00
  32   32   32     Br   35  --   2.74769707E+02  3.76850177E+01 -6.93956927E-01  7.74718475E+00
  33   33   33     Br   35  --   2.53241464E+02  3.46069601E+01  1.35308207E+01  7.64805272E+00
  34   34   34     Br   35  --   2.83706754E+02  3.43468573E+01 -5.08643875E+00  7.73652587E+00
  35   35   35     Br   35  --   2.79173738E+02  3.50748796E+01  6.91419540E-01  7.73319660E+00
  36   36   36     Br   35  --   2.60309529E+02  3.44881210E+01  4.58591024E+00  7.74809358E+00
  37   37   37     Br   35  --   2.92391793E+02  3.45030559E+01 -1.64383456E+00  7.75377094E+00
  38   38   38     Br   35  --   2.74891396E+02  3.46725272E+01 -6.63110261E+00  7.78630163E+00
  39   39   39     Br   35  --   2.85908170E+02  4.38400792E+01  1.44423141E+01  7.76208186E+00
  40   40   40     Br   35  --   2.97673167E+02  3.50073644E+01  4.86959526E-02  7.82530136E+00
  41   41   41     Br   35  --   3.21460397E+02  3.57417854E+01 -2.30020516E-01  7.83035766E+00
  42   42   42     Br   35  --   3.04572096E+02  3.42277286E+01 -1.24909619E+01  7.74172112E+00
  43   43   43     Br   35  --   2.52678287E+02  3.42126313E+01 -3.13943450E+00  7.71130656E+00
  44   44   44     Br   35  --   3.07914824E+02  3.44498966E+01  1.17769965E+00  7.83683039E+00
  45   45   45     Br   35  --   2.81730108E+02  4.66433827E+01  1.13848247E+01  7.70971427E+00
  46   46   46     Br   35  --   2.77388983E+02  3.45741267E+01 -2.32754337E+00  7.73763366E+00
  47   47   47     Br   35  --   2.66779441E+02  3.55245500E+01  9.01490887E-01  7.73370699E+00
  48   48   48     Br   35  --   2.75192551E+02  3.60708392E+01 -5.94551332E-01  7.74822709E+00
  49   49   49     Br   35  --   2.58059188E+02  3.69305747E+01 -8.06408117E-02  7.65571400E+00
  50   50   50     Br   35  --   2.82585135E+02  3.44939030E+01 -4.02513563E+00  7.67817276E+00
  51   51   51     Br   35  --   2.82618194E+02  3.45647646E+01 -5.61017331E-01  7.71015360E+00
  52   52   52     Br   35  --   2.42521877E+02  3.47589805E+01  3.74029299E+00  7.70836707E+00
  53   53   53     Br   35  --   2.92004909E+02  3.51821073E+01  3.10287133E+00  7.79471616E+00
  54   54   54     Pb   82  --   1.85481370E+02  7.58077393E+01 -2.08411858E+00  1.47606131E+01
  55   55   55     Pb   82  --   1.95208488E+02  8.02546715E+01  1.94039012E+01  1.47422908E+01
  56   56   56     Pb   82  --   1.79899372E+02  7.73096505E+01  9.27920880E-01  1.48106891E+01
  57   57   57     Pb   82  --   1.69691389E+02  7.80130572E+01 -5.33022249E+00  1.47221296E+01
  58   58   58     Pb   82  --   1.82340145E+02  7.70830375E+01  1.34181392E+01  1.48135544E+01
  59   59   59     Pb   82  --   1.79560421E+02  8.65250110E+01 -1.78771639E+01  1.47554955E+01
  60   60   60     Pb   82  --   1.80074912E+02  7.64709924E+01 -3.36973983E+00  1.47612549E+01
  61   61   61     Pb   82  --   2.00913792E+02  7.44792406E+01 -5.46480299E+00  1.47498792E+01
  62   62   62     Pb   82  --   1.72968412E+02  8.07780587E+01 -1.97236224E+01  1.47182732E+01
  63   63   63     Pb   82  --   1.87114267E+02  7.71483009E+01 -5.39891855E+00  1.48341584E+01
  64   64   64     Pb   82  --   1.76118781E+02  7.88629724E+01  1.64277450E+00  1.48142837E+01
------------------------------------------------------------------------------------------------
  Sum                            1.38683870E+04  2.35149357E+03  2.36557440E-11  5.78000001E+02
```

critic2 took 40.4 s, reading the grids included, with 16 threads (AMD EPYC).

The basins hold 578.000 of the cell's 578 valence electrons, and fill 2055.08 of its 2055.08 Å³. An atom's charge is the valence count that the calculation gives it, less the electrons N in its basin. Its radius is that of a sphere of the basin's volume.

| Site | Atoms | Fractional position | Valence | N | Charge (e) | Volume (Å³) | Radius (Å) |
| --- | --- | --- | --- | --- | --- | --- | --- |
| K1 | 1 | 0.653 0.109 0.617 | 9 | 8.152 | +0.848 | 22.43 | 1.75 |
| K2 | 1 | 0.877 0.738 0.737 | 9 | 8.158 | +0.842 | 22.23 | 1.74 |
| K3 | 1 | 0.007 0.112 0.132 | 9 | 8.166 | +0.834 | 21.72 | 1.73 |
| K4 | 1 | 0.856 0.420 0.368 | 9 | 8.152 | +0.848 | 22.51 | 1.75 |
| K5 | 1 | 0.696 0.971 0.323 | 9 | 8.154 | +0.846 | 21.67 | 1.73 |
| K6 | 1 | 0.177 0.820 0.020 | 9 | 8.146 | +0.854 | 23.00 | 1.76 |
| K7 | 1 | 0.109 0.232 0.950 | 9 | 8.159 | +0.841 | 22.08 | 1.74 |
| K8 | 1 | 0.030 0.508 0.637 | 9 | 8.149 | +0.851 | 22.52 | 1.75 |
| K9 | 1 | 0.641 0.102 0.110 | 9 | 8.147 | +0.853 | 23.06 | 1.77 |
| K10 | 1 | 0.331 0.565 0.341 | 9 | 8.155 | +0.845 | 21.21 | 1.72 |
| K11 | 1 | 0.880 0.737 0.232 | 9 | 8.160 | +0.840 | 21.81 | 1.73 |
| K12 | 1 | 0.997 0.098 0.625 | 9 | 8.166 | +0.834 | 21.71 | 1.73 |
| K13 | 1 | 0.860 0.419 0.865 | 9 | 8.153 | +0.847 | 22.65 | 1.76 |
| K14 | 1 | 0.708 0.997 0.828 | 9 | 8.162 | +0.838 | 21.62 | 1.73 |
| K15 | 1 | 0.180 0.821 0.522 | 9 | 8.146 | +0.854 | 22.67 | 1.76 |
| K16 | 1 | 0.031 0.514 0.131 | 9 | 8.152 | +0.848 | 22.59 | 1.75 |
| Ca | 1 | 0.699 0.748 0.967 | 10 | 8.447 | +1.553 | 13.77 | 1.49 |
| Pb1 | 1 | 0.465 0.336 0.175 | 16 | 14.761 | +1.239 | 27.49 | 1.87 |
| Pb2 | 1 | 0.548 0.399 0.973 | 16 | 14.742 | +1.258 | 28.93 | 1.90 |
| Pb3 | 1 | 0.699 0.757 0.471 | 16 | 14.811 | +1.189 | 26.66 | 1.85 |
| Pb4 | 1 | 0.455 0.609 0.088 | 16 | 14.722 | +1.278 | 25.15 | 1.82 |
| Pb5 | 1 | 0.325 0.957 0.321 | 16 | 14.814 | +1.186 | 27.02 | 1.86 |
| Pb6 | 1 | 0.350 0.550 0.855 | 16 | 14.755 | +1.245 | 26.61 | 1.85 |
| Pb7 | 1 | 0.454 0.324 0.669 | 16 | 14.761 | +1.239 | 26.68 | 1.85 |
| Pb8 | 1 | 0.549 0.403 0.474 | 16 | 14.750 | +1.250 | 29.77 | 1.92 |
| Pb9 | 1 | 0.450 0.604 0.584 | 16 | 14.718 | +1.282 | 25.63 | 1.83 |
| Pb10 | 1 | 0.328 0.953 0.819 | 16 | 14.834 | +1.166 | 27.73 | 1.88 |
| Pb11 | 1 | 0.106 0.245 0.446 | 16 | 14.814 | +1.186 | 26.10 | 1.84 |
| Br1 | 1 | 0.730 0.873 0.649 | 7 | 7.733 | -0.733 | 39.62 | 2.11 |
| Br2 | 1 | 0.111 0.691 0.322 | 7 | 7.771 | -0.771 | 42.44 | 2.16 |
| Br3 | 1 | 0.937 0.217 0.288 | 7 | 7.713 | -0.713 | 41.72 | 2.15 |
| Br4 | 1 | 0.370 0.114 0.022 | 7 | 7.733 | -0.733 | 44.88 | 2.20 |
| Br5 | 1 | 0.362 0.795 0.197 | 7 | 7.701 | -0.701 | 41.85 | 2.15 |
| Br6 | 1 | 0.183 0.533 0.975 | 7 | 7.708 | -0.708 | 37.90 | 2.08 |
| Br7 | 1 | 0.860 0.217 0.499 | 7 | 7.764 | -0.764 | 43.20 | 2.18 |
| Br8 | 1 | 0.130 0.943 0.689 | 7 | 7.702 | -0.702 | 43.07 | 2.17 |
| Br9 | 1 | 0.510 0.854 0.937 | 7 | 7.756 | -0.756 | 41.13 | 2.14 |
| Br10 | 1 | 0.607 0.630 0.284 | 7 | 7.715 | -0.715 | 40.11 | 2.12 |
| Br11 | 1 | 0.745 0.413 0.176 | 7 | 7.747 | -0.747 | 40.72 | 2.13 |
| Br12 | 1 | 0.300 0.280 0.837 | 7 | 7.648 | -0.648 | 37.53 | 2.08 |
| Br13 | 1 | 0.562 0.159 0.291 | 7 | 7.737 | -0.737 | 42.04 | 2.16 |
| Br14 | 1 | 0.560 0.166 0.793 | 7 | 7.733 | -0.733 | 41.37 | 2.15 |
| Br15 | 1 | 0.228 0.392 0.153 | 7 | 7.748 | -0.748 | 38.57 | 2.10 |
| Br16 | 1 | 0.870 0.631 0.521 | 7 | 7.754 | -0.754 | 43.33 | 2.18 |
| Br17 | 1 | 0.737 0.873 0.137 | 7 | 7.786 | -0.786 | 40.73 | 2.13 |
| Br18 | 1 | 0.110 0.694 0.824 | 7 | 7.762 | -0.762 | 42.37 | 2.16 |
| Br19 | 1 | 0.931 0.226 0.772 | 7 | 7.825 | -0.825 | 44.11 | 2.19 |
| Br20 | 1 | 0.932 0.928 0.933 | 7 | 7.830 | -0.830 | 47.64 | 2.25 |
| Br21 | 1 | 0.980 0.959 0.418 | 7 | 7.742 | -0.742 | 45.13 | 2.21 |
| Br22 | 1 | 0.169 0.527 0.478 | 7 | 7.711 | -0.711 | 37.44 | 2.08 |
| Br23 | 1 | 0.851 0.224 0.007 | 7 | 7.837 | -0.837 | 45.63 | 2.22 |
| Br24 | 1 | 0.128 0.939 0.184 | 7 | 7.710 | -0.710 | 41.75 | 2.15 |
| Br25 | 1 | 0.505 0.869 0.443 | 7 | 7.738 | -0.738 | 41.10 | 2.14 |
| Br26 | 1 | 0.596 0.621 0.788 | 7 | 7.734 | -0.734 | 39.53 | 2.11 |
| Br27 | 1 | 0.739 0.418 0.672 | 7 | 7.748 | -0.748 | 40.78 | 2.14 |
| Br28 | 1 | 0.294 0.268 0.343 | 7 | 7.656 | -0.656 | 38.24 | 2.09 |
| Br29 | 1 | 0.364 0.797 0.696 | 7 | 7.678 | -0.678 | 41.87 | 2.15 |
| Br30 | 1 | 0.380 0.109 0.524 | 7 | 7.710 | -0.710 | 41.88 | 2.15 |
| Br31 | 1 | 0.220 0.382 0.652 | 7 | 7.708 | -0.708 | 35.94 | 2.05 |
| Br32 | 1 | 0.856 0.624 0.017 | 7 | 7.795 | -0.795 | 43.27 | 2.18 |
| O1 | 1 | 0.515 0.579 0.965 | 6 | 7.288 | -1.288 | 14.64 | 1.52 |
| O2 | 1 | 0.452 0.417 0.569 | 6 | 7.218 | -1.218 | 15.11 | 1.53 |
| O3 | 1 | 0.531 0.585 0.474 | 6 | 7.233 | -1.233 | 15.82 | 1.56 |
| O4 | 1 | 0.472 0.430 0.076 | 6 | 7.220 | -1.220 | 15.63 | 1.55 |

For an error bar the charges were found again in r²SCAN with lighter settings: 500 eV, a 1×1×1 mesh, a grid of 144×144×216 points and no rVV10.

```
* Integrated atomic properties
# Integrable properties 1 to 4
# Id   cp   ncp   Name  Z   mult     Volume            Pop             Lap          electrons
  1    1    1      O    8   --   9.87921019E+01  9.26185790E+00 -8.55439686E+00  7.28986127E+00
  2    2    2      O    8   --   1.02124633E+02  9.41657434E+00  3.62339064E+01  7.22015705E+00
  3    3    3      O    8   --   1.06693993E+02  9.20661738E+00  1.09133908E+01  7.23425740E+00
  4    4    4      O    8   --   1.05625345E+02  9.22524436E+00  1.12504997E+01  7.22200882E+00
  5    5    5      K    19  --   1.51527408E+02  1.80629258E+01  3.35381876E-01  8.14989006E+00
  6    6    6      K    19  --   1.50109489E+02  2.00190547E+01 -8.46518649E-01  8.15562983E+00
  7    7    7      K    19  --   1.46808704E+02  1.81243699E+01  6.97822089E-01  8.16555247E+00
  8    8    8      K    19  --   1.52252356E+02  1.75180298E+01  1.84367932E-01  8.15120773E+00
  9    9    9      K    19  --   1.46268000E+02  1.82081309E+01 -6.43860282E-01  8.15176937E+00
  10   10   10     K    19  --   1.55537520E+02  1.75666334E+01  1.82771035E+00  8.14479213E+00
  11   11   11     K    19  --   1.49132818E+02  1.75772712E+01  3.94917681E-01  8.15721250E+00
  12   12   12     K    19  --   1.52241693E+02  1.76000750E+01 -9.18041626E-01  8.14859676E+00
  13   13   13     K    19  --   1.55783157E+02  1.75237159E+01  6.36572160E-01  8.14534122E+00
  14   14   14     K    19  --   1.43302431E+02  1.73375156E+01 -4.45890326E+00  8.15242217E+00
  15   15   15     K    19  --   1.47238077E+02  1.81171925E+01 -3.55670485E-01  8.15820659E+00
  16   16   16     K    19  --   1.46715023E+02  1.78298178E+01  3.17270955E-01  8.16572644E+00
  17   17   17     K    19  --   1.53206653E+02  1.78546548E+01  2.41312565E-01  8.15229652E+00
  18   18   18     K    19  --   1.46064737E+02  1.82023099E+01  2.24694408E-01  8.16009075E+00
  19   19   19     K    19  --   1.53318802E+02  1.79921533E+01  1.12950814E+00  8.14501682E+00
  20   20   20     K    19  --   1.52638914E+02  1.75876964E+01  4.77150477E-01  8.15155894E+00
  21   21   21     Ca   20  --   9.31588705E+01  1.88719260E+01 -1.75780369E+00  8.44813638E+00
  22   22   22     Br   35  --   2.67256044E+02  3.44054913E+01 -2.83246162E+00  7.73495694E+00
  23   23   23     Br   35  --   2.86324498E+02  3.41561377E+01  3.87204412E+00  7.77215838E+00
  24   24   24     Br   35  --   2.81767685E+02  3.61679499E+01  8.08454244E+00  7.71690184E+00
  25   25   25     Br   35  --   3.02546107E+02  3.42391868E+01  6.82837650E-01  7.73353418E+00
  26   26   26     Br   35  --   2.82283584E+02  3.40944859E+01 -4.12448799E+00  7.70355458E+00
  27   27   27     Br   35  --   2.55740184E+02  3.41057550E+01  1.13899700E+00  7.71087254E+00
  28   28   28     Br   35  --   2.91677996E+02  3.43616486E+01 -6.55528567E+00  7.76696688E+00
  29   29   29     Br   35  --   2.90381327E+02  3.74502030E+01  1.15778732E+00  7.70434705E+00
  30   30   30     Br   35  --   2.77243142E+02  3.42017536E+01  6.13764277E-01  7.75678718E+00
  31   31   31     Br   35  --   2.71121256E+02  3.40943092E+01  3.66158468E+00  7.71848593E+00
  32   32   32     Br   35  --   2.74395307E+02  3.48185016E+01  7.92791539E-01  7.74687045E+00
  33   33   33     Br   35  --   2.53210194E+02  3.54146128E+01  2.70175264E+01  7.64930919E+00
  34   34   34     Br   35  --   2.83383168E+02  4.86896634E+01 -2.49917511E+00  7.73779950E+00
  35   35   35     Br   35  --   2.78863848E+02  3.42159654E+01 -3.72027702E-01  7.73391895E+00
  36   36   36     Br   35  --   2.60075873E+02  3.42883722E+01 -4.66168517E+00  7.74647002E+00
  37   37   37     Br   35  --   2.92018010E+02  3.41610850E+01 -5.16954584E+00  7.75577081E+00
  38   38   38     Br   35  --   2.74734035E+02  3.42338358E+01 -2.83998859E+00  7.78628267E+00
  39   39   39     Br   35  --   2.85770059E+02  5.11923755E+01 -7.03476393E+00  7.76251987E+00
  40   40   40     Br   35  --   2.97739871E+02  3.43218601E+01 -1.84940275E+00  7.82853890E+00
  41   41   41     Br   35  --   3.21342799E+02  3.42133677E+01  9.20087152E-01  7.83259363E+00
  42   42   42     Br   35  --   3.04318279E+02  4.11774964E+01  7.08320436E-01  7.74373871E+00
  43   43   43     Br   35  --   2.52474474E+02  3.44917715E+01  5.93650459E+00  7.71351020E+00
  44   44   44     Br   35  --   3.08030670E+02  3.43039495E+01  1.58479539E+00  7.84097289E+00
  45   45   45     Br   35  --   2.81651919E+02  3.41024701E+01 -1.22818671E+00  7.71172285E+00
  46   46   46     Br   35  --   2.77226318E+02  3.49662746E+01 -4.65522279E-01  7.74048621E+00
  47   47   47     Br   35  --   2.67156448E+02  3.41622169E+01  9.48636805E-01  7.73532828E+00
  48   48   48     Br   35  --   2.74745532E+02  3.60405136E+01  8.70376157E-01  7.74776768E+00
  49   49   49     Br   35  --   2.58160169E+02  3.42787550E+01 -1.99879862E+01  7.65817412E+00
  50   50   50     Br   35  --   2.82519157E+02  3.40763363E+01 -2.68620934E+00  7.68063381E+00
  51   51   51     Br   35  --   2.82430704E+02  3.43146389E+01 -2.13892907E+00  7.71100936E+00
  52   52   52     Br   35  --   2.42548998E+02  3.47377112E+01 -5.15154929E+00  7.70782840E+00
  53   53   53     Br   35  --   2.91480286E+02  3.43719519E+01 -8.37255781E-01  7.79537373E+00
  54   54   54     Pb   82  --   1.85420516E+02  7.59831710E+01  2.92988754E-01  1.47573742E+01
  55   55   55     Pb   82  --   1.95156375E+02  7.52720884E+01  7.77516782E+00  1.47387146E+01
  56   56   56     Pb   82  --   1.79878333E+02  7.87026044E+01  7.23701762E+00  1.48071283E+01
  57   57   57     Pb   82  --   1.69772475E+02  7.56445625E+01 -9.55967962E+00  1.47198460E+01
  58   58   58     Pb   82  --   1.82425045E+02  8.00841669E+01  1.33073446E+01  1.48099450E+01
  59   59   59     Pb   82  --   1.79474546E+02  7.38047185E+01  5.30043961E+00  1.47501908E+01
  60   60   60     Pb   82  --   1.80094785E+02  7.35142710E+01  7.92258147E+00  1.47585805E+01
  61   61   61     Pb   82  --   2.00825198E+02  8.62144576E+01 -1.28502046E+01  1.47471945E+01
  62   62   62     Pb   82  --   1.72939751E+02  8.70664813E+01 -3.44181336E+01  1.47156611E+01
  63   63   63     Pb   82  --   1.87303691E+02  8.85522194E+01 -2.35838440E+01  1.48317517E+01
  64   64   64     Pb   82  --   1.75937660E+02  8.37262823E+01  3.69087833E+00  1.48086960E+01
------------------------------------------------------------------------------------------------
  Sum                            1.38683870E+04  2.36551944E+03 -1.74749104E-11  5.78000000E+02
```

critic2 took 20.6 s, reading the grids included, with 16 threads (AMD EPYC).

Then they were found with those settings in the hybrid HSE06.

```
       N       E                     dE             d eps       ncg     rms          rms(c)
DAV:   1    -0.310893805728E+03   -0.31089E+03   -0.30293E+01   912   0.369E+01    0.577E+00
DAV:   2    -0.310678037749E+03    0.21577E+00   -0.14185E+00  1040   0.545E+00    0.444E+00
DAV:   3    -0.310423160616E+03    0.25488E+00   -0.38399E-01  1040   0.368E+00    0.309E+00
DAV:   4    -0.310333460526E+03    0.89700E-01   -0.14641E-01   960   0.231E+00    0.218E+00
DAV:   5    -0.310302374443E+03    0.31086E-01   -0.47104E-02   752   0.134E+00    0.154E+00
DAV:   6    -0.310291964639E+03    0.10410E-01   -0.23210E-02   816   0.761E-01    0.110E+00
DAV:   7    -0.310288077267E+03    0.38874E-02   -0.67749E-03   592   0.493E-01    0.802E-01
DAV:   8    -0.310286420475E+03    0.16568E-02   -0.26080E-03   544   0.315E-01    0.585E-01
DAV:   9    -0.310285711906E+03    0.70857E-03   -0.11521E-03   432   0.232E-01    0.428E-01
DAV:  10    -0.310285403848E+03    0.30806E-03   -0.80834E-04   384   0.167E-01    0.312E-01
DAV:  11    -0.310285297383E+03    0.10646E-03   -0.72067E-04   400   0.129E-01    0.215E-01
DAV:  12    -0.310285267788E+03    0.29595E-04   -0.44491E-04   384   0.112E-01    0.159E-01
DAV:  13    -0.310285257418E+03    0.10370E-04   -0.30264E-04   384   0.107E-01    0.111E-01
DAV:  14    -0.310285265654E+03   -0.82362E-05   -0.23925E-04   384   0.758E-02
   1 F= -.31028527E+03 E0= -.31028527E+03  d E =-.104091E-47
```

```
* Integrated atomic properties
# Integrable properties 1 to 4
# Id   cp   ncp   Name  Z   mult     Volume            Pop             Lap          electrons
  1    1    1      O    8   --   9.99315788E+01  9.29162506E+00 -8.95033945E+00  7.31898499E+00
  2    2    2      O    8   --   1.03403349E+02  9.44544414E+00  4.11656806E+01  7.24854929E+00
  3    3    3      O    8   --   1.07931769E+02  9.23430802E+00  1.94319453E+01  7.26139153E+00
  4    4    4      O    8   --   1.06824741E+02  9.25277076E+00  1.25216458E+01  7.24900340E+00
  5    5    5      K    19  --   1.51788142E+02  1.80641174E+01  2.02090371E-01  8.15104809E+00
  6    6    6      K    19  --   1.50367569E+02  2.00205362E+01 -7.74194516E-01  8.15707665E+00
  7    7    7      K    19  --   1.47005223E+02  1.81258981E+01  7.06129662E-01  8.16671413E+00
  8    8    8      K    19  --   1.52536429E+02  1.75194835E+01  3.37163022E-01  8.15271954E+00
  9    9    9      K    19  --   1.46416200E+02  1.82091110E+01  2.31384462E-01  8.15277195E+00
  10   10   10     K    19  --   1.55815707E+02  1.75677564E+01  1.72854420E+00  8.14634737E+00
  11   11   11     K    19  --   1.49398025E+02  1.75783128E+01  3.63243743E-01  8.15810772E+00
  12   12   12     K    19  --   1.52528398E+02  1.76012533E+01 -7.75640714E-01  8.14994554E+00
  13   13   13     K    19  --   1.56092423E+02  1.75248814E+01  4.63069336E-01  8.14664930E+00
  14   14   14     K    19  --   1.43494528E+02  1.73378227E+01 -4.67849398E+00  8.15293570E+00
  15   15   15     K    19  --   1.47474117E+02  1.81184246E+01 -3.27436275E-01  8.15958422E+00
  16   16   16     K    19  --   1.46927519E+02  1.78312722E+01  1.45976371E-01  8.16711013E+00
  17   17   17     K    19  --   1.53493122E+02  1.78560756E+01  1.01597492E-01  8.15355228E+00
  18   18   18     K    19  --   1.46200062E+02  1.82034892E+01  8.87710779E-01  8.16087690E+00
  19   19   19     K    19  --   1.53542706E+02  1.79933866E+01  1.22706315E+00  8.14659343E+00
  20   20   20     K    19  --   1.52964901E+02  1.75889519E+01  3.73201465E-01  8.15259125E+00
  21   21   21     Ca   20  --   9.29357092E+01  1.88610919E+01 -1.62837885E+00  8.43751048E+00
  22   22   22     Br   35  --   2.67767602E+02  3.44136500E+01 -2.67478751E+00  7.74247581E+00
  23   23   23     Br   35  --   2.86404291E+02  3.41601306E+01  4.06028719E+00  7.77587786E+00
  24   24   24     Br   35  --   2.82113794E+02  3.61743299E+01  8.07985274E+00  7.72249807E+00
  25   25   25     Br   35  --   3.03552022E+02  3.42503096E+01  5.39937904E-01  7.74540464E+00
  26   26   26     Br   35  --   2.82841425E+02  3.41041025E+01 -3.77142652E+00  7.71328106E+00
  27   27   27     Br   35  --   2.56424891E+02  3.41157130E+01  9.57320883E-01  7.72041357E+00
  28   28   28     Br   35  --   2.91947082E+02  3.43670304E+01 -7.14564907E+00  7.77178524E+00
  29   29   29     Br   35  --   2.90847680E+02  3.74568499E+01  9.64577842E-01  7.71137752E+00
  30   30   30     Br   35  --   2.77866000E+02  3.42103137E+01  1.66892740E-01  7.76554219E+00
  31   31   31     Br   35  --   2.72113224E+02  3.41055155E+01  3.31007407E+00  7.72980125E+00
  32   32   32     Br   35  --   2.74679214E+02  3.48247756E+01  1.37396976E+00  7.75277842E+00
  33   33   33     Br   35  --   2.54251297E+02  3.54281673E+01  2.89510793E+01  7.66299069E+00
  34   34   34     Br   35  --   2.84063725E+02  4.86989865E+01 -3.03775903E+00  7.74740771E+00
  35   35   35     Br   35  --   2.79589646E+02  3.42256762E+01 -1.99849530E-01  7.74367575E+00
  36   36   36     Br   35  --   2.60364004E+02  3.42942680E+01 -5.00698620E+00  7.75187510E+00
  37   37   37     Br   35  --   2.92661801E+02  3.41694446E+01 -5.53885705E+00  7.76420043E+00
  38   38   38     Br   35  --   2.74941157E+02  3.42383117E+01 -2.63851792E+00  7.79050195E+00
  39   39   39     Br   35  --   2.86021395E+02  5.11976238E+01 -8.15227335E+00  7.76792163E+00
  40   40   40     Br   35  --   2.97586029E+02  3.43227527E+01 -1.78754908E+00  7.82818741E+00
  41   41   41     Br   35  --   3.21261920E+02  3.42142428E+01  8.08494325E-01  7.83278993E+00
  42   42   42     Br   35  --   3.05128587E+02  4.11872889E+01  5.40140200E-01  7.75355504E+00
  43   43   43     Br   35  --   2.53086178E+02  3.45011938E+01  6.85660977E+00  7.72262822E+00
  44   44   44     Br   35  --   3.07848503E+02  3.43046258E+01  1.75509466E+00  7.84016315E+00
  45   45   45     Br   35  --   2.82003125E+02  3.41085312E+01 -1.29372012E+00  7.71792315E+00
  46   46   46     Br   35  --   2.77863396E+02  3.49749270E+01 -2.10446371E-02  7.74902921E+00
  47   47   47     Br   35  --   2.68110721E+02  3.41734565E+01  6.97330820E-01  7.74675185E+00
  48   48   48     Br   35  --   2.75100936E+02  3.60472559E+01  9.33020487E-01  7.75442836E+00
  49   49   49     Br   35  --   2.59316688E+02  3.42931618E+01 -1.63128732E+01  7.67265749E+00
  50   50   50     Br   35  --   2.83204522E+02  3.40871891E+01 -2.56970326E+00  7.69178957E+00
  51   51   51     Br   35  --   2.83450168E+02  3.43262277E+01 -2.64326886E+00  7.72314057E+00
  52   52   52     Br   35  --   2.43534784E+02  3.47507585E+01 -4.86999201E+00  7.72067399E+00
  53   53   53     Br   35  --   2.91785625E+02  3.43771330E+01 -9.64274252E-01  7.80039318E+00
  54   54   54     Pb   82  --   1.83228575E+02  7.59515063E+01  3.80182251E-03  1.47261571E+01
  55   55   55     Pb   82  --   1.92835308E+02  7.52371402E+01  8.06486731E+00  1.47042910E+01
  56   56   56     Pb   82  --   1.77532543E+02  7.86687966E+01  7.58593512E+00  1.47737459E+01
  57   57   57     Pb   82  --   1.67338316E+02  7.56088403E+01 -1.07756868E+01  1.46843746E+01
  58   58   58     Pb   82  --   1.80052718E+02  8.00505288E+01  1.02127734E+01  1.47771121E+01
  59   59   59     Pb   82  --   1.77232786E+02  7.37708620E+01  7.16660879E+00  1.47166254E+01
  60   60   60     Pb   82  --   1.77892358E+02  7.34827391E+01  7.19269905E+00  1.47273660E+01
  61   61   61     Pb   82  --   1.98554692E+02  8.61795326E+01 -2.14095732E+01  1.47135897E+01
  62   62   62     Pb   82  --   1.70446789E+02  8.70294561E+01 -3.92370931E+01  1.46797623E+01
  63   63   63     Pb   82  --   1.84854796E+02  8.85177195E+01 -2.61709240E+01  1.47988805E+01
  64   64   64     Pb   82  --   1.73614507E+02  8.36907656E+01  3.24847863E+00  1.47741112E+01
------------------------------------------------------------------------------------------------
  Sum                            1.38683870E+04  2.36551784E+03  1.68678405E-11  5.78000000E+02
```

The error bar is the root of the sum of the squares of the two changes in each element's mean. It covers the settings and the choice between these two functionals, and not the choice of how to divide space.

| Element | First run (e) | Lighter settings (e) | HSE06 (e) | ± |
| --- | --- | --- | --- | --- |
| K | +0.845 | +0.847 | +0.845 | 0.002 |
| Ca | +1.553 | +1.552 | +1.562 | 0.011 |
| Pb | +1.229 | +1.232 | +1.266 | 0.034 |
| Br | -0.739 | -0.740 | -0.748 | 0.008 |
| O | -1.240 | -1.242 | -1.269 | 0.028 |

Hirshfeld's rule divides space otherwise. It shares the density at each point among the atoms in proportion to their free, neutral densities, and usually gives smaller charges. Here it was applied to the smooth valence density of the first run.

```
* Integrated atomic properties
# Integrable properties 1 to 4
# Id   cp   ncp   Name  Z   mult     Volume            Pop             Lap          electrons
  1    1    1      O    8   --   5.93566063E+01  8.41668155E+00 -2.36472809E+00  6.42302457E+00
  2    2    2      O    8   --   6.19684009E+01  8.42687944E+00 -2.21393750E+00  6.40287755E+00
  3    3    3      O    8   --   6.42769138E+01  8.38990725E+00 -2.20544323E+00  6.41510749E+00
  4    4    4      O    8   --   6.22737832E+01  8.40556470E+00 -2.23940728E+00  6.39643158E+00
  5    5    5      K    19  --   2.53154977E+02  1.83921060E+01  1.44141081E+00  8.79234882E+00
  6    6    6      K    19  --   2.53132188E+02  1.92226945E+01  1.43145143E+00  8.79025488E+00
  7    7    7      K    19  --   2.44195309E+02  1.96141849E+01  1.37783587E+00  8.78679390E+00
  8    8    8      K    19  --   2.55109452E+02  1.87275478E+01  1.42095444E+00  8.78728651E+00
  9    9    9      K    19  --   2.36489513E+02  1.85977031E+01  1.47854017E+00  8.80658666E+00
  10   10   10     K    19  --   2.65505089E+02  1.88238956E+01  1.45454265E+00  8.78251660E+00
  11   11   11     K    19  --   2.45068734E+02  1.82809002E+01  1.43841884E+00  8.78950325E+00
  12   12   12     K    19  --   2.47549962E+02  1.85437114E+01  1.45014147E+00  8.78840367E+00
  13   13   13     K    19  --   2.60687265E+02  1.82700197E+01  1.41925887E+00  8.77840434E+00
  14   14   14     K    19  --   2.28136846E+02  1.84287146E+01  1.58321095E+00  8.81503462E+00
  15   15   15     K    19  --   2.45513615E+02  1.85448964E+01  1.45401926E+00  8.80136877E+00
  16   16   16     K    19  --   2.43399659E+02  1.83431436E+01  1.41505355E+00  8.80253209E+00
  17   17   17     K    19  --   2.53555673E+02  1.82425440E+01  1.39269888E+00  8.78021517E+00
  18   18   18     K    19  --   2.37754391E+02  1.86896129E+01  1.40305165E+00  8.79656916E+00
  19   19   19     K    19  --   2.61984320E+02  1.82341573E+01  1.47418885E+00  8.79427257E+00
  20   20   20     K    19  --   2.46779876E+02  1.85795166E+01  1.39277786E+00  8.77218472E+00
  21   21   21     Ca   20  --   2.22224742E+02  1.98050314E+01  2.87771292E+00  9.75523344E+00
  22   22   22     Br   35  --   2.00826887E+02  3.45368025E+01 -1.12912233E+00  7.19698899E+00
  23   23   23     Br   35  --   2.10855031E+02  3.37709237E+01 -1.11240811E+00  7.24292023E+00
  24   24   24     Br   35  --   2.09455354E+02  3.63989508E+01 -1.08588345E+00  7.19755508E+00
  25   25   25     Br   35  --   2.18486482E+02  3.37366716E+01 -1.07476493E+00  7.21926015E+00
  26   26   26     Br   35  --   2.09925696E+02  3.53260045E+01 -1.07870399E+00  7.19240940E+00
  27   27   27     Br   35  --   1.96864390E+02  3.73346550E+01 -1.12692223E+00  7.17639650E+00
  28   28   28     Br   35  --   2.15614402E+02  3.48046528E+01 -1.12630946E+00  7.23331677E+00
  29   29   29     Br   35  --   2.16185560E+02  3.37964186E+01 -9.84121583E-01  7.22059735E+00
  30   30   30     Br   35  --   2.03716538E+02  3.48643459E+01 -1.21436109E+00  7.17980710E+00
  31   31   31     Br   35  --   2.01778831E+02  3.47471216E+01 -1.12036568E+00  7.18548983E+00
  32   32   32     Br   35  --   2.07039735E+02  3.71524133E+01 -1.09488197E+00  7.22607104E+00
  33   33   33     Br   35  --   1.99958101E+02  3.41218662E+01 -9.62779087E-01  7.17177837E+00
  34   34   34     Br   35  --   2.13410263E+02  3.38400920E+01 -1.04537424E+00  7.23935244E+00
  35   35   35     Br   35  --   2.10290824E+02  3.45625869E+01 -1.06030431E+00  7.23078052E+00
  36   36   36     Br   35  --   1.97500712E+02  3.39516406E+01 -1.08581077E+00  7.22434556E+00
  37   37   37     Br   35  --   2.12018221E+02  3.39544985E+01 -1.13610212E+00  7.21606899E+00
  38   38   38     Br   35  --   2.00122579E+02  3.40490903E+01 -1.27882930E+00  7.17874892E+00
  39   39   39     Br   35  --   2.11468128E+02  4.33173456E+01 -1.09500260E+00  7.25043476E+00
  40   40   40     Br   35  --   2.17344430E+02  3.44680033E+01 -1.10337921E+00  7.29879959E+00
  41   41   41     Br   35  --   2.20309213E+02  3.51041951E+01 -1.31409144E+00  7.20760404E+00
  42   42   42     Br   35  --   2.22933611E+02  3.37023627E+01 -1.09197619E+00  7.22559707E+00
  43   43   43     Br   35  --   1.95580726E+02  3.36752755E+01 -1.10440129E+00  7.18585273E+00
  44   44   44     Br   35  --   2.21845233E+02  3.38874848E+01 -1.16297731E+00  7.28702733E+00
  45   45   45     Br   35  --   2.13426703E+02  4.61509395E+01 -1.01891404E+00  7.22817467E+00
  46   46   46     Br   35  --   2.08254209E+02  3.40453763E+01 -1.09129309E+00  7.21948169E+00
  47   47   47     Br   35  --   1.96352544E+02  3.49317173E+01 -1.22414522E+00  7.15313003E+00
  48   48   48     Br   35  --   2.06810808E+02  3.55343509E+01 -1.10208252E+00  7.22324183E+00
  49   49   49     Br   35  --   2.03312792E+02  3.64466615E+01 -9.82570770E-01  7.17981261E+00
  50   50   50     Br   35  --   2.12985470E+02  3.40005673E+01 -1.01197422E+00  7.19367639E+00
  51   51   51     Br   35  --   2.12200376E+02  3.40687983E+01 -1.00430295E+00  7.22321100E+00
  52   52   52     Br   35  --   1.90337247E+02  3.42566244E+01 -1.02209998E+00  7.21615161E+00
  53   53   53     Br   35  --   2.06567244E+02  3.45533379E+01 -1.30326288E+00  7.18065842E+00
  54   54   54     Pb   82  --   2.55273323E+02  7.66066026E+01  1.70215154E+00  1.55562863E+01
  55   55   55     Pb   82  --   2.57226481E+02  8.10584021E+01  1.87669898E+00  1.55473650E+01
  56   56   56     Pb   82  --   2.45123787E+02  7.80811961E+01  1.60209513E+00  1.55810252E+01
  57   57   57     Pb   82  --   2.32758156E+02  7.88409908E+01  1.92877404E+00  1.55505098E+01
  58   58   58     Pb   82  --   2.59790408E+02  7.78250105E+01  1.33958424E+00  1.55470431E+01
  59   59   59     Pb   82  --   2.44305397E+02  8.73057670E+01  1.62966101E+00  1.55326728E+01
  60   60   60     Pb   82  --   2.49806744E+02  7.72929530E+01  1.75772003E+00  1.55789025E+01
  61   61   61     Pb   82  --   2.62883069E+02  7.53041190E+01  1.96471327E+00  1.55758880E+01
  62   62   62     Pb   82  --   2.38443693E+02  8.16265943E+01  2.03042515E+00  1.55670620E+01
  63   63   63     Pb   82  --   2.64548911E+02  7.78811815E+01  1.29735149E+00  1.55583943E+01
  64   64   64     Pb   82  --   2.46331412E+02  7.95995680E+01  1.33859109E+00  1.55431605E+01
------------------------------------------------------------------------------------------------
  Sum                            1.38683870E+04  2.35149357E+03  8.58507709E-10  5.78000001E+02
```

critic2 took 69.9 s, reading the grids included, with 16 threads (AMD EPYC).

| Element | Valence | Mean N | Hirshfeld charge (e) | Bader charge (e) |
| --- | --- | --- | --- | --- |
| K | 9 | 8.792 | +0.208 | +0.845 |
| Ca | 10 | 9.755 | +0.245 | +1.553 |
| Pb | 16 | 15.558 | +0.442 | +1.229 |
| Br | 7 | 7.213 | -0.213 | -0.739 |
| O | 6 | 6.409 | -0.409 | -1.240 |

The nominal charges are oxidation states that were assumed with the composition, and not calculated, so they need not be this structure's. Against them the mean Bader charges are K +0.85 for +1 (85%), Ca +1.55 for +2 (78%), Pb +1.23 for +2 (61%), Br -0.74 for -1 (74%) and O -1.24 for -2 (62%).

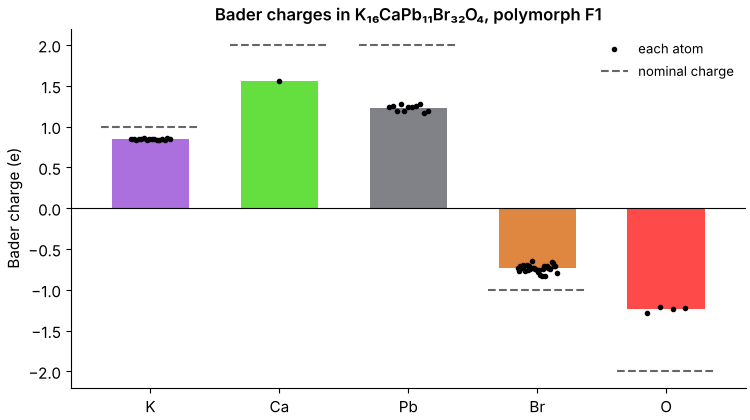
Ordering F1-1 (P1). The Bader charge of each atom (dots) and each element's mean (bars), with the assumed nominal charges (dashed).

Neighbours are pairs with no third atom in the sphere that they span, and within 1.2 times either atom's nearest distance, with each distance scaled by the two covalent radii. A contact with under a fifth of the density of the densest one between the same elements is left out, as is one whose line dips twice. Along each pair's straight line the density of all electrons was interpolated, and its least value found. That lies close to the bond critical point of an unbent bond. It is low where closed shells touch, and higher where electrons are shared. Its place divides the distance into two radii.

| Pair | Distance (Å) | In the cell | Least density (e/Å³) | First radius (Å) | Second radius (Å) |
| --- | --- | --- | --- | --- | --- |
| Pb3–O3 | 2.173 | 1 | 0.618 | 1.15 | 1.02 |
| Pb2–O4 | 2.182 | 1 | 0.600 | 1.16 | 1.03 |
| Pb8–O2 | 2.189 | 1 | 0.593 | 1.16 | 1.03 |
| Pb1–O4 | 2.192 | 1 | 0.588 | 1.16 | 1.03 |
| Pb7–O2 | 2.200 | 1 | 0.577 | 1.17 | 1.03 |
| Pb4–O4 | 2.209 | 1 | 0.564 | 1.17 | 1.04 |
| Pb9–O2 | 2.218 | 1 | 0.554 | 1.18 | 1.04 |
| Pb8–O3 | 2.286 | 1 | 0.478 | 1.21 | 1.07 |
| Pb6–O1 | 2.288 | 1 | 0.481 | 1.21 | 1.08 |
| Pb9–O3 | 2.299 | 1 | 0.466 | 1.22 | 1.08 |
| Pb2–O1 | 2.371 | 1 | 0.398 | 1.26 | 1.11 |
| Pb4–O1 | 2.376 | 1 | 0.395 | 1.26 | 1.12 |
| Ca–O1 | 2.223 | 1 | 0.381 | 1.11 | 1.11 |
| Pb10–Br29 | 2.804 | 1 | 0.320 | 1.35 | 1.46 |
| Pb10–Br8 | 2.848 | 1 | 0.290 | 1.37 | 1.48 |
| Pb5–Br5 | 2.854 | 1 | 0.290 | 1.37 | 1.48 |
| Pb5–Br24 | 2.875 | 1 | 0.277 | 1.38 | 1.50 |
| Pb11–Br3 | 2.910 | 1 | 0.260 | 1.40 | 1.51 |
| Pb2–Br12 | 2.939 | 1 | 0.243 | 1.41 | 1.53 |
| Pb8–Br28 | 2.942 | 1 | 0.240 | 1.41 | 1.53 |
| Pb7–Br30 | 2.949 | 1 | 0.236 | 1.42 | 1.53 |
| Pb6–Br12 | 2.990 | 1 | 0.223 | 1.44 | 1.55 |
| Pb11–Br21 | 2.995 | 1 | 0.224 | 1.44 | 1.56 |
| Pb1–Br11 | 2.998 | 1 | 0.216 | 1.44 | 1.56 |
| Pb5–Br13 | 2.999 | 1 | 0.220 | 1.44 | 1.56 |
| Pb10–Br14 | 2.999 | 1 | 0.220 | 1.44 | 1.56 |
| Pb7–Br27 | 3.010 | 1 | 0.211 | 1.44 | 1.57 |
| Pb11–Br28 | 3.023 | 1 | 0.211 | 1.45 | 1.57 |
| Pb3–Br1 | 3.029 | 1 | 0.205 | 1.45 | 1.58 |
| Pb1–Br4 | 3.038 | 1 | 0.199 | 1.46 | 1.58 |
| Pb3–Br10 | 3.058 | 1 | 0.192 | 1.50 | 1.56 |
| Pb4–Br6 | 3.060 | 1 | 0.194 | 1.47 | 1.59 |
| Pb11–Br22 | 3.065 | 1 | 0.194 | 1.50 | 1.56 |
| Pb3–Br16 | 3.072 | 1 | 0.189 | 1.47 | 1.60 |
| Pb6–Br6 | 3.073 | 1 | 0.190 | 1.48 | 1.60 |
| Pb7–Br31 | 3.088 | 1 | 0.180 | 1.48 | 1.61 |
| Pb10–Br18 | 3.089 | 1 | 0.186 | 1.48 | 1.61 |
| Pb11–Br7 | 3.090 | 1 | 0.188 | 1.48 | 1.61 |
| Pb9–Br22 | 3.097 | 1 | 0.181 | 1.49 | 1.61 |
| Pb1–Br15 | 3.099 | 1 | 0.176 | 1.49 | 1.61 |
| Pb3–Br25 | 3.101 | 1 | 0.180 | 1.49 | 1.61 |
| Pb5–Br2 | 3.115 | 1 | 0.177 | 1.50 | 1.62 |
| Pb6–Br26 | 3.132 | 1 | 0.168 | 1.50 | 1.63 |
| Pb6–Br9 | 3.189 | 1 | 0.152 | 1.53 | 1.66 |
| Pb1–Br10 | 3.212 | 1 | 0.141 | 1.54 | 1.67 |
| Pb9–Br1 | 3.272 | 1 | 0.131 | 1.60 | 1.67 |
| Pb4–Br17 | 3.275 | 1 | 0.131 | 1.60 | 1.67 |
| Pb2–Br32 | 3.281 | 1 | 0.130 | 1.61 | 1.67 |
| Pb7–Br26 | 3.288 | 1 | 0.123 | 1.61 | 1.68 |
| Pb5–Br25 | 3.318 | 1 | 0.119 | 1.63 | 1.69 |
| Pb4–Br5 | 3.346 | 1 | 0.113 | 1.67 | 1.67 |
| Pb9–Br29 | 3.363 | 1 | 0.109 | 1.68 | 1.68 |
| Pb11–Br31 | 3.381 | 1 | 0.110 | 1.66 | 1.72 |
| Pb6–Br31 | 3.391 | 1 | 0.105 | 1.66 | 1.73 |
| Ca–Br17 | 2.894 | 1 | 0.166 | 1.27 | 1.62 |
| Ca–Br20 | 2.903 | 1 | 0.167 | 1.31 | 1.60 |
| Ca–Br32 | 2.915 | 1 | 0.158 | 1.28 | 1.63 |
| Ca–Br26 | 2.950 | 1 | 0.145 | 1.30 | 1.65 |
| Ca–Br9 | 3.008 | 1 | 0.131 | 1.32 | 1.68 |
| K10–O3 | 2.844 | 1 | 0.092 | 1.42 | 1.42 |
| K13–Br19 | 3.091 | 1 | 0.111 | 1.42 | 1.67 |
| K12–Br8 | 3.109 | 1 | 0.102 | 1.43 | 1.68 |
| K3–Br24 | 3.128 | 1 | 0.099 | 1.44 | 1.69 |
| K12–Br19 | 3.128 | 1 | 0.103 | 1.44 | 1.69 |
| K3–Br15 | 3.145 | 1 | 0.098 | 1.45 | 1.70 |
| K2–Br18 | 3.153 | 1 | 0.098 | 1.45 | 1.70 |
| K7–Br12 | 3.161 | 1 | 0.095 | 1.45 | 1.71 |
| K11–Br2 | 3.163 | 1 | 0.096 | 1.45 | 1.71 |
| K12–Br31 | 3.163 | 1 | 0.094 | 1.45 | 1.71 |
| K3–Br3 | 3.172 | 1 | 0.092 | 1.46 | 1.71 |
| K4–Br3 | 3.175 | 1 | 0.092 | 1.46 | 1.71 |
| K2–Br1 | 3.177 | 1 | 0.092 | 1.46 | 1.72 |
| K8–Br31 | 3.182 | 1 | 0.088 | 1.46 | 1.72 |
| K6–Br24 | 3.194 | 1 | 0.089 | 1.47 | 1.72 |
| K10–Br15 | 3.209 | 1 | 0.086 | 1.48 | 1.73 |
| K16–Br15 | 3.218 | 1 | 0.083 | 1.48 | 1.74 |
| K15–Br30 | 3.221 | 1 | 0.084 | 1.48 | 1.74 |
| K11–Br17 | 3.228 | 1 | 0.082 | 1.48 | 1.74 |
| K14–Br14 | 3.241 | 1 | 0.082 | 1.46 | 1.78 |
| K6–Br18 | 3.249 | 1 | 0.080 | 1.49 | 1.75 |
| K4–Br16 | 3.250 | 1 | 0.081 | 1.50 | 1.76 |
| K11–Br24 | 3.253 | 1 | 0.079 | 1.50 | 1.76 |
| K16–Br23 | 3.254 | 1 | 0.080 | 1.46 | 1.79 |
| K3–Br17 | 3.255 | 1 | 0.078 | 1.50 | 1.76 |
| K7–Br6 | 3.256 | 1 | 0.077 | 1.50 | 1.76 |
| K10–Br22 | 3.256 | 1 | 0.078 | 1.50 | 1.76 |
| K10–Br25 | 3.259 | 1 | 0.078 | 1.50 | 1.76 |
| K6–Br4 | 3.261 | 1 | 0.077 | 1.50 | 1.76 |
| K11–Br10 | 3.264 | 1 | 0.077 | 1.50 | 1.76 |
| K7–Br20 | 3.265 | 1 | 0.077 | 1.50 | 1.76 |
| K15–Br8 | 3.272 | 1 | 0.075 | 1.51 | 1.77 |
| K4–Br11 | 3.276 | 1 | 0.076 | 1.47 | 1.80 |
| K8–Br18 | 3.284 | 1 | 0.074 | 1.48 | 1.81 |
| K1–Br30 | 3.287 | 1 | 0.075 | 1.48 | 1.81 |
| K9–Br23 | 3.288 | 1 | 0.075 | 1.48 | 1.81 |
| K9–Br11 | 3.291 | 1 | 0.073 | 1.48 | 1.81 |
| K13–Br32 | 3.292 | 1 | 0.074 | 1.51 | 1.78 |
| K12–Br1 | 3.294 | 1 | 0.073 | 1.52 | 1.78 |
| K2–Br8 | 3.296 | 1 | 0.072 | 1.48 | 1.81 |
| K14–Br1 | 3.296 | 1 | 0.069 | 1.52 | 1.78 |
| K15–Br2 | 3.301 | 1 | 0.072 | 1.49 | 1.82 |
| K5–Br13 | 3.303 | 1 | 0.072 | 1.49 | 1.82 |
| K1–Br27 | 3.305 | 1 | 0.071 | 1.49 | 1.82 |
| K14–Br23 | 3.306 | 1 | 0.072 | 1.49 | 1.82 |
| K16–Br2 | 3.306 | 1 | 0.072 | 1.49 | 1.82 |
| K7–Br19 | 3.312 | 1 | 0.071 | 1.49 | 1.82 |
| K8–Br27 | 3.315 | 1 | 0.067 | 1.52 | 1.79 |
| K14–Br19 | 3.315 | 1 | 0.072 | 1.49 | 1.82 |
| K7–Br23 | 3.316 | 1 | 0.072 | 1.49 | 1.82 |
| K4–Br13 | 3.317 | 1 | 0.068 | 1.53 | 1.79 |
| K5–Br25 | 3.317 | 1 | 0.071 | 1.49 | 1.82 |
| K13–Br14 | 3.320 | 1 | 0.067 | 1.53 | 1.79 |
| K12–Br7 | 3.323 | 1 | 0.071 | 1.50 | 1.83 |
| K9–Br4 | 3.325 | 1 | 0.069 | 1.50 | 1.83 |
| K1–Br25 | 3.327 | 1 | 0.067 | 1.50 | 1.83 |
| K2–Br27 | 3.329 | 1 | 0.068 | 1.50 | 1.83 |
| K14–Br9 | 3.329 | 1 | 0.068 | 1.50 | 1.83 |
| K2–Br26 | 3.335 | 1 | 0.064 | 1.53 | 1.80 |
| K5–Br3 | 3.337 | 1 | 0.067 | 1.50 | 1.84 |
| K16–Br11 | 3.338 | 1 | 0.064 | 1.54 | 1.80 |
| K4–Br22 | 3.346 | 1 | 0.063 | 1.54 | 1.81 |
| K8–Br7 | 3.349 | 1 | 0.065 | 1.51 | 1.84 |
| K15–Br16 | 3.352 | 1 | 0.064 | 1.51 | 1.84 |
| K1–Br19 | 3.354 | 1 | 0.067 | 1.51 | 1.84 |
| K13–Br27 | 3.358 | 1 | 0.064 | 1.51 | 1.85 |
| K10–Br10 | 3.360 | 1 | 0.063 | 1.51 | 1.85 |
| K3–Br23 | 3.377 | 1 | 0.065 | 1.52 | 1.86 |
| K14–Br20 | 3.378 | 1 | 0.063 | 1.52 | 1.86 |
| K7–Br15 | 3.380 | 1 | 0.062 | 1.52 | 1.86 |
| K16–Br32 | 3.380 | 1 | 0.060 | 1.52 | 1.86 |
| K9–Br9 | 3.383 | 1 | 0.059 | 1.52 | 1.86 |
| K11–Br11 | 3.383 | 1 | 0.061 | 1.52 | 1.86 |
| K5–Br7 | 3.385 | 1 | 0.060 | 1.52 | 1.86 |
| K8–Br16 | 3.403 | 1 | 0.058 | 1.53 | 1.87 |
| K5–Br17 | 3.416 | 1 | 0.054 | 1.54 | 1.88 |
| K11–Br21 | 3.417 | 1 | 0.055 | 1.54 | 1.88 |
| K10–Br28 | 3.418 | 1 | 0.056 | 1.54 | 1.88 |
| K13–Br6 | 3.420 | 1 | 0.054 | 1.54 | 1.88 |
| K15–Br22 | 3.420 | 1 | 0.054 | 1.54 | 1.88 |
| K1–Br1 | 3.427 | 1 | 0.055 | 1.54 | 1.88 |
| K1–Br7 | 3.428 | 1 | 0.054 | 1.54 | 1.89 |
| K6–Br6 | 3.435 | 1 | 0.054 | 1.55 | 1.89 |
| K8–Br22 | 3.435 | 1 | 0.054 | 1.55 | 1.89 |
| K9–Br17 | 3.442 | 1 | 0.053 | 1.55 | 1.89 |
| K9–Br13 | 3.447 | 1 | 0.054 | 1.55 | 1.90 |
| K6–Br32 | 3.451 | 1 | 0.052 | 1.55 | 1.90 |
| K3–Br20 | 3.459 | 1 | 0.054 | 1.56 | 1.90 |
| K1–Br14 | 3.466 | 1 | 0.052 | 1.56 | 1.91 |
| K15–Br29 | 3.472 | 1 | 0.051 | 1.56 | 1.91 |
| K16–Br6 | 3.475 | 1 | 0.049 | 1.56 | 1.91 |
| K10–Br2 | 3.494 | 1 | 0.048 | 1.57 | 1.92 |
| K5–Br21 | 3.495 | 1 | 0.050 | 1.57 | 1.92 |
| K2–Br20 | 3.504 | 1 | 0.047 | 1.58 | 1.93 |
| K6–Br5 | 3.526 | 1 | 0.046 | 1.59 | 1.94 |
| K5–Br5 | 3.544 | 1 | 0.044 | 1.59 | 1.95 |
| K4–Br7 | 3.596 | 1 | 0.039 | 1.62 | 1.98 |
| K12–Br21 | 3.600 | 1 | 0.042 | 1.62 | 1.98 |
| K11–Br32 | 3.624 | 1 | 0.037 | 1.63 | 1.99 |
| K13–Br23 | 3.631 | 1 | 0.038 | 1.63 | 2.00 |
| K13–Br18 | 3.637 | 1 | 0.036 | 1.64 | 2.00 |
| K5–Br10 | 3.666 | 1 | 0.035 | 1.65 | 2.02 |
| K16–Br5 | 3.667 | 1 | 0.035 | 1.65 | 2.02 |
| K4–Br2 | 3.671 | 1 | 0.033 | 1.65 | 2.02 |
| K14–Br29 | 3.676 | 1 | 0.034 | 1.65 | 2.02 |
| K2–Br16 | 3.692 | 1 | 0.032 | 1.66 | 2.03 |
| K9–Br3 | 3.700 | 1 | 0.031 | 1.67 | 2.04 |
| K8–Br29 | 3.741 | 1 | 0.030 | 1.68 | 2.06 |
| K15–Br21 | 3.772 | 1 | 0.027 | 1.70 | 2.07 |
| K6–Br20 | 3.794 | 1 | 0.026 | 1.71 | 2.09 |
| K14–Ca | 4.120 | 1 | 0.019 | 1.94 | 2.18 |
| K3–Ca | 4.297 | 1 | 0.022 | 1.89 | 2.41 |
| K5–Pb3 | 3.920 | 1 | 0.023 | 1.76 | 2.16 |
| K12–Pb11 | 3.955 | 1 | 0.023 | 1.78 | 2.18 |
| K12–Pb3 | 4.064 | 1 | 0.020 | 1.83 | 2.24 |
| K14–Pb10 | 4.212 | 1 | 0.021 | 1.85 | 2.36 |
| K1–Pb7 | 4.247 | 1 | 0.022 | 1.87 | 2.38 |
| K5–Pb5 | 4.264 | 1 | 0.021 | 1.88 | 2.39 |
| K9–Pb1 | 4.268 | 1 | 0.021 | 1.88 | 2.39 |
| K4–Pb8 | 4.270 | 1 | 0.015 | 1.88 | 2.39 |
| K5–Pb11 | 4.312 | 1 | 0.022 | 1.85 | 2.46 |
| K15–Pb5 | 4.386 | 1 | 0.017 | 1.93 | 2.46 |
| K6–Pb10 | 4.402 | 1 | 0.018 | 1.94 | 2.47 |
| K3–K7 | 3.844 | 1 | 0.014 | 1.92 | 1.92 |
| K1–K12 | 4.070 | 1 | 0.013 | 2.04 | 2.04 |
| K1–K14 | 4.115 | 1 | 0.012 | 2.06 | 2.06 |
| K11–K16 | 4.123 | 1 | 0.012 | 2.06 | 2.06 |
| K14–K7 | 4.157 | 1 | 0.014 | 2.08 | 2.08 |
| K3–K9 | 4.178 | 1 | 0.011 | 2.09 | 2.09 |
| K2–K8 | 4.188 | 1 | 0.013 | 2.09 | 2.09 |
| K5–K9 | 4.255 | 1 | 0.010 | 2.13 | 2.13 |
| K16–K6 | 4.267 | 1 | 0.009 | 2.13 | 2.13 |
| K10–K16 | 4.279 | 1 | 0.012 | 2.14 | 2.14 |
| K13–K16 | 4.351 | 1 | 0.011 | 2.18 | 2.18 |
| K15–K8 | 4.385 | 1 | 0.009 | 2.19 | 2.19 |
| K4–K8 | 4.426 | 1 | 0.012 | 2.21 | 2.21 |
| K13–K14 | 4.469 | 1 | 0.018 | 2.28 | 2.19 |
| K11–K5 | 4.475 | 1 | 0.011 | 2.33 | 2.15 |
| K13–K6 | 4.531 | 1 | 0.012 | 2.22 | 2.31 |
| K15–K4 | 4.554 | 1 | 0.013 | 2.28 | 2.28 |
| K14–K2 | 4.577 | 1 | 0.014 | 2.20 | 2.38 |

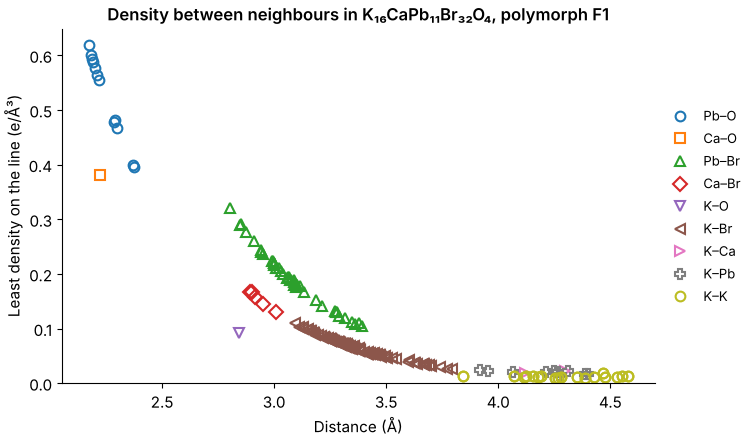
Ordering F1-1 (P1). The least electron density on the straight line between each pair of neighbours, against their distance.

This is the density in e/Å³ along the densest contact of each pair of elements, against the share of the way from the first atom to the second.

| Share | Pb–O, 2.17 Å | Ca–O, 2.22 Å | Pb–Br, 2.80 Å | Ca–Br, 2.90 Å | K–O, 2.84 Å | K–Br, 3.09 Å | K–Ca, 4.30 Å | K–Pb, 3.92 Å | K–K, 4.47 Å |
| --- | --- | --- | --- | --- | --- | --- | --- | --- | --- |
| 0.15 | 52.8 | 8.22 | 22.6 | 5.65 | 4.54 | 4.16 | 2.4 | 2.96 | 2.15 |
| 0.20 | 20.8 | 5.42 | 9.56 | 3.49 | 3.14 | 2.64 | 0.886 | 1.29 | 0.733 |
| 0.25 | 10.7 | 3.77 | 3.85 | 1.7 | 1.79 | 1.34 | 0.288 | 0.475 | 0.223 |
| 0.30 | 5.29 | 2.25 | 1.63 | 0.76 | 0.901 | 0.619 | 0.095 | 0.168 | 0.0718 |
| 0.35 | 2.62 | 1.25 | 0.784 | 0.349 | 0.432 | 0.284 | 0.0381 | 0.0632 | 0.0304 |
| 0.40 | 1.39 | 0.703 | 0.457 | 0.198 | 0.21 | 0.149 | 0.0237 | 0.0302 | 0.0203 |
| 0.45 | 0.852 | 0.451 | 0.338 | 0.167 | 0.118 | 0.111 | 0.0217 | 0.0234 | 0.0182 |
| 0.50 | 0.648 | 0.381 | 0.324 | 0.2 | 0.0925 | 0.128 | 0.0233 | 0.0288 | 0.0179 |
| 0.55 | 0.628 | 0.434 | 0.382 | 0.281 | 0.11 | 0.188 | 0.0258 | 0.0459 | 0.0181 |
| 0.60 | 0.751 | 0.601 | 0.508 | 0.42 | 0.173 | 0.301 | 0.0293 | 0.0839 | 0.0201 |
| 0.65 | 1.05 | 0.926 | 0.724 | 0.643 | 0.305 | 0.493 | 0.038 | 0.164 | 0.0301 |
| 0.70 | 1.6 | 1.5 | 1.05 | 0.972 | 0.571 | 0.8 | 0.0728 | 0.346 | 0.0714 |
| 0.75 | 2.5 | 2.46 | 1.56 | 1.47 | 1.12 | 1.26 | 0.218 | 0.814 | 0.223 |
| 0.80 | 3.91 | 3.97 | 3.08 | 2.72 | 2.21 | 2.21 | 0.778 | 2.32 | 0.732 |
| 0.85 | 5.78 | 6.04 | 12.1 | 10.2 | 4.2 | 7.45 | 2.56 | 7.97 | 2.14 |

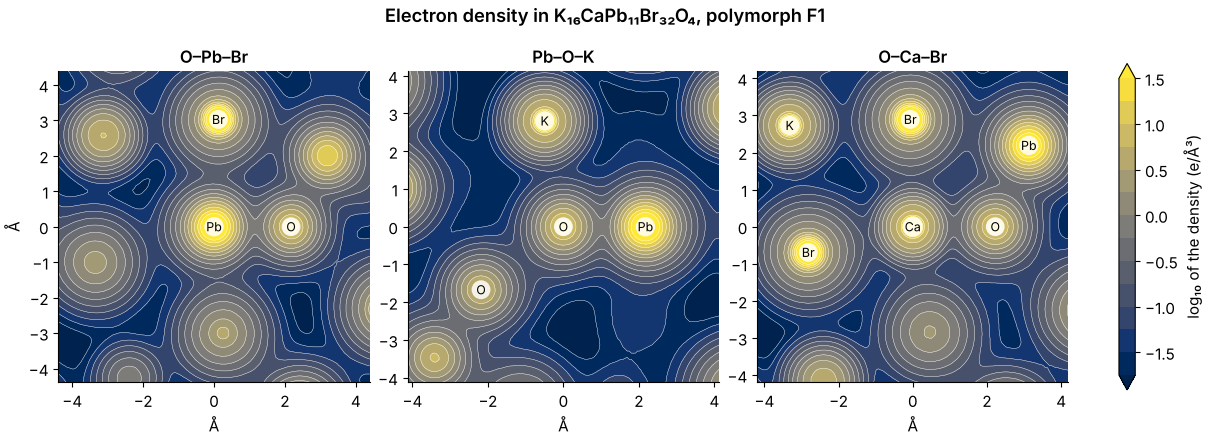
Ordering F1-1 (P1). The density of all electrons in planes through O–Pb–Br, Pb–O–K and O–Ca–Br, with contours a quarter of a decade apart. Atoms within 0.35 Å of a plane are labelled.

The electron localisation function, ELF, is near 1 where electrons pair, 0.5 in a uniform gas, and near 0 between closed shells. It was found from the smooth valence orbitals on a grid of 70×72×108 points, so it is only qualitative near a nucleus, and means nothing inside the cores. These are its values along the same lines.

| Share | Pb–O | Ca–O | Pb–Br | Ca–Br | K–O | K–Br | K–Ca | K–Pb | K–K |
| --- | --- | --- | --- | --- | --- | --- | --- | --- | --- |
| 0.25 | 0.17 | 0.86 | 0.19 | 0.84 | 0.87 | 0.86 | 0.65 | 0.77 | 0.54 |
| 0.30 | 0.15 | 0.83 | 0.32 | 0.69 | 0.83 | 0.75 | 0.20 | 0.48 | 0.10 |
| 0.35 | 0.23 | 0.71 | 0.37 | 0.29 | 0.67 | 0.39 | 0.02 | 0.10 | 0.01 |
| 0.40 | 0.32 | 0.39 | 0.29 | 0.08 | 0.28 | 0.09 | 0.01 | 0.01 | 0.01 |
| 0.45 | 0.32 | 0.15 | 0.23 | 0.09 | 0.06 | 0.05 | 0.02 | 0.01 | 0.01 |
| 0.50 | 0.27 | 0.12 | 0.35 | 0.32 | 0.03 | 0.15 | 0.02 | 0.03 | 0.01 |
| 0.55 | 0.30 | 0.26 | 0.57 | 0.67 | 0.09 | 0.51 | 0.03 | 0.13 | 0.01 |
| 0.60 | 0.49 | 0.57 | 0.75 | 0.82 | 0.38 | 0.77 | 0.02 | 0.31 | 0.01 |
| 0.65 | 0.70 | 0.79 | 0.83 | 0.86 | 0.67 | 0.85 | 0.01 | 0.42 | 0.01 |
| 0.70 | 0.81 | 0.85 | 0.85 | 0.88 | 0.80 | 0.88 | 0.04 | 0.46 | 0.10 |
| 0.75 | 0.82 | 0.86 | 0.84 | 0.87 | 0.86 | 0.88 | 0.30 | 0.47 | 0.54 |

| Pair | Mean ELF where the density is least |
| --- | --- |
| Pb–O | 0.23 |
| Ca–O | 0.12 |
| Pb–Br | 0.18 |
| Ca–Br | 0.07 |
| K–O | 0.03 |
| K–Br | 0.03 |
| K–Ca | 0.01 |
| K–Pb | 0.01 |
| K–K | 0.01 |

Its maxima above 0.6 that lie over 0.45 Å from every nucleus mark bonding pairs, lone pairs, or the closed outer shell of an anion or a cation. One this close to a heavy atom can lie inside its core. In a void with almost no density the function is unreliable. Those over 0.5 Å beyond the nearest atom's covalent radius aren't listed. This is the highest beside each site.

| Nearest site | ELF | Fractional position | Distance (Å) | Next nearest | Its distance (Å) |
| --- | --- | --- | --- | --- | --- |
| Br12 | 0.90 | 0.314 0.250 0.796 | 0.81 | Pb7 | 3.01 |
| Br28 | 0.90 | 0.286 0.194 0.333 | 0.82 | Pb5 | 3.05 |
| Br29 | 0.90 | 0.329 0.722 0.704 | 0.86 | Pb10 | 3.13 |
| Br3 | 0.90 | 0.971 0.208 0.250 | 0.84 | K3 | 2.37 |
| Br8 | 0.90 | 0.129 0.889 0.648 | 0.86 | K15 | 2.47 |
| Br5 | 0.90 | 0.329 0.722 0.204 | 0.83 | K16 | 3.12 |
| Br25 | 0.90 | 0.543 0.917 0.491 | 0.82 | K1 | 2.53 |
| Br22 | 0.89 | 0.186 0.542 0.435 | 0.82 | K10 | 2.52 |
| Br24 | 0.89 | 0.114 0.875 0.148 | 0.83 | K6 | 2.52 |
| Br9 | 0.89 | 0.500 0.875 0.981 | 0.81 | K9 | 2.79 |
| Br10 | 0.89 | 0.686 0.653 0.278 | 0.88 | K11 | 2.41 |
| Br6 | 0.89 | 0.171 0.597 0.972 | 0.84 | K6 | 2.63 |
| Br7 | 0.89 | 0.800 0.167 0.454 | 0.86 | K5 | 2.60 |
| Br21 | 0.89 | 0.043 0.944 0.417 | 0.83 | K15 | 3.15 |
| Br13 | 0.89 | 0.600 0.222 0.333 | 0.84 | K4 | 2.78 |
| Br17 | 0.89 | 0.786 0.861 0.176 | 0.88 | K11 | 2.42 |
| Br2 | 0.89 | 0.157 0.653 0.324 | 0.85 | K10 | 2.65 |
| Br30 | 0.89 | 0.314 0.111 0.500 | 0.82 | Pb7 | 3.12 |
| Br26 | 0.89 | 0.586 0.667 0.759 | 0.83 | Pb9 | 2.92 |
| Br14 | 0.89 | 0.600 0.236 0.833 | 0.86 | K13 | 2.76 |
| Br1 | 0.89 | 0.686 0.917 0.648 | 0.88 | K1 | 2.63 |
| Br4 | 0.89 | 0.300 0.111 0.000 | 0.82 | K7 | 3.23 |
| Br20 | 0.89 | 0.971 0.889 0.917 | 0.84 | K2 | 3.03 |
| Br11 | 0.89 | 0.771 0.486 0.167 | 0.85 | K11 | 2.64 |
| Br18 | 0.89 | 0.157 0.653 0.824 | 0.88 | Pb6 | 3.01 |
| Br16 | 0.89 | 0.886 0.653 0.574 | 0.87 | K2 | 2.85 |
| Br31 | 0.89 | 0.171 0.319 0.667 | 0.84 | K12 | 2.43 |
| Br27 | 0.89 | 0.743 0.347 0.657 | 0.87 | K1 | 2.49 |
| Br32 | 0.89 | 0.886 0.625 0.065 | 0.82 | K16 | 2.77 |
| Br15 | 0.89 | 0.229 0.417 0.204 | 0.87 | K10 | 2.42 |
| Br19 | 0.89 | 0.971 0.208 0.741 | 0.84 | K12 | 2.34 |
| Br23 | 0.89 | 0.800 0.167 0.963 | 0.83 | K14 | 2.50 |
| K12 | 0.88 | 0.029 0.111 0.667 | 0.70 | Br19 | 2.79 |
| K3 | 0.88 | 0.057 0.139 0.167 | 0.67 | Br24 | 2.90 |
| K6 | 0.88 | 0.143 0.847 0.000 | 0.70 | Br4 | 3.06 |
| K10 | 0.88 | 0.343 0.597 0.380 | 0.66 | O3 | 2.55 |
| K9 | 0.88 | 0.643 0.139 0.083 | 0.69 | Br23 | 2.87 |
| K7 | 0.88 | 0.086 0.181 0.917 | 0.68 | Br20 | 2.88 |
| K15 | 0.88 | 0.143 0.847 0.509 | 0.67 | Br30 | 3.10 |
| K11 | 0.88 | 0.886 0.722 0.269 | 0.68 | Br2 | 2.83 |
| K2 | 0.88 | 0.871 0.708 0.769 | 0.70 | Br18 | 2.87 |
| K4 | 0.88 | 0.843 0.375 0.333 | 0.67 | Br3 | 2.66 |
| K16 | 0.88 | 0.043 0.500 0.167 | 0.67 | Br2 | 2.93 |
| K13 | 0.88 | 0.886 0.403 0.898 | 0.68 | Br23 | 3.02 |
| K1 | 0.88 | 0.629 0.125 0.583 | 0.69 | Br30 | 2.81 |
| K8 | 0.88 | 0.043 0.500 0.676 | 0.70 | Br18 | 2.85 |
| K14 | 0.88 | 0.700 0.028 0.861 | 0.66 | Br23 | 2.77 |
| K5 | 0.88 | 0.657 0.986 0.343 | 0.68 | Br25 | 2.82 |

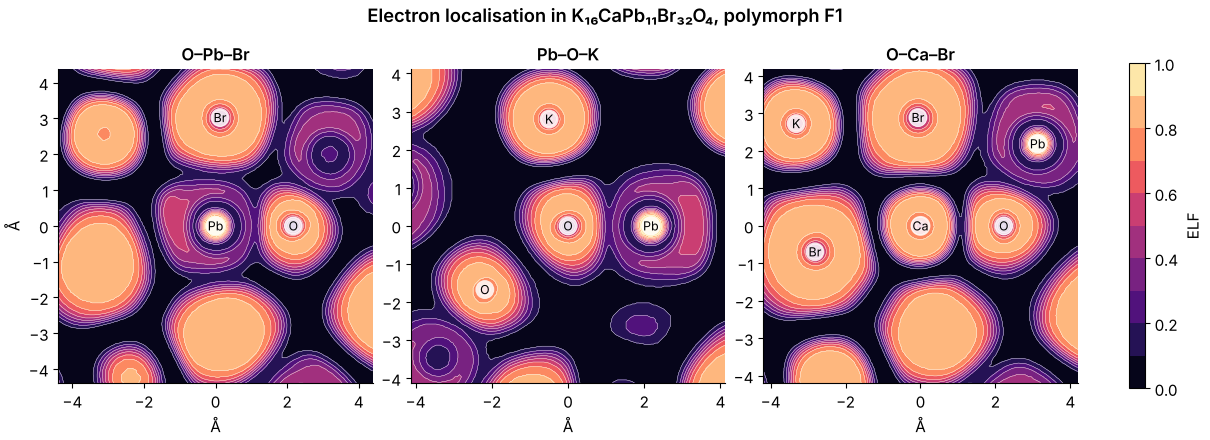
Ordering F1-1 (P1). The electron localisation function of the valence electrons in planes through O–Pb–Br, Pb–O–K and O–Ca–Br. Atoms within 0.35 Å of a plane are labelled, and values inside their cores mean nothing. Any specks or ragged edges where the density is low are numerical noise.

VASP averages an electron's electrostatic energy in the smooth density over a small sphere round each nucleus. Between atoms of one element, a lower energy tends to bind the core electrons more tightly. It isn't a core level, which also feels exchange and correlation, and the true shape of the atom's own shells inside its sphere. So calculated core levels can split by more or less. These are VASP's values in eV, with the atoms in order of atomic number.

```
 average (electrostatic) potential at core
       1-122.1117       2-121.9642       3-121.9843       4-122.0576       5 -84.5902
       6 -84.6475       7 -84.6067       8 -84.6829       9 -84.7537      10 -84.7648
      11 -84.5646      12 -84.7088      13 -84.7768      14 -84.4075      15 -84.5843
      16 -84.5837      17 -84.6197      18 -84.5615      19 -84.6560      20 -84.7718
      21-102.2240      22 -68.5865      23 -68.1845      24 -68.4542      25 -68.4575
      26 -68.4065      27 -68.6463      28 -68.2019      29 -68.3531      30 -68.5931
      31 -68.6629      32 -68.2843      33 -68.5725      34 -68.2249      35 -68.2208
      36 -68.3351      37 -68.4305      38 -68.6792      39 -68.2269      40 -67.6029
      41 -68.3374      42 -68.3154      43 -68.6046      44 -67.7361      45 -68.2724
      46 -68.3442      47 -68.8134      48 -68.2950      49 -68.4666      50 -68.4013
      51 -68.3601      52 -68.4020      53 -68.5923      54 -59.8122      55 -59.6000
      56 -59.8141      57 -59.6082      58 -60.1299      59 -60.0804      60 -59.7264
      61 -59.4333      62 -59.4967      63 -60.1344      64 -60.2422
```

| Site | Energy at the core (eV) | Below the element's mean (eV) | Madelung potential of the Bader charges (V) | Of the nominal charges (V) |
| --- | --- | --- | --- | --- |
| K1 | -84.590 | -0.05 | -6.15 | -7.46 |
| K2 | -84.647 | 0.00 | -6.42 | -8.02 |
| K3 | -84.607 | -0.04 | -6.53 | -8.66 |
| K4 | -84.683 | +0.04 | -6.25 | -7.89 |
| K5 | -84.754 | +0.11 | -5.83 | -6.98 |
| K6 | -84.765 | +0.12 | -6.41 | -8.03 |
| K7 | -84.565 | -0.08 | -6.85 | -8.87 |
| K8 | -84.709 | +0.07 | -6.29 | -7.78 |
| K9 | -84.777 | +0.13 | -6.20 | -7.74 |
| K10 | -84.407 | -0.24 | -7.24 | -9.44 |
| K11 | -84.584 | -0.06 | -6.55 | -8.39 |
| K12 | -84.584 | -0.06 | -6.03 | -7.20 |
| K13 | -84.620 | -0.02 | -6.27 | -7.85 |
| K14 | -84.561 | -0.08 | -6.04 | -7.43 |
| K15 | -84.656 | +0.01 | -6.47 | -8.00 |
| K16 | -84.772 | +0.13 | -6.63 | -8.80 |
| Ca | -102.224 | 0.00 | -12.10 | -16.17 |
| Pb1 | -59.812 | -0.01 | -10.76 | -16.88 |
| Pb2 | -59.600 | -0.23 | -11.20 | -17.56 |
| Pb3 | -59.814 | -0.01 | -9.76 | -15.73 |
| Pb4 | -59.608 | -0.22 | -11.68 | -18.36 |
| Pb5 | -60.130 | +0.30 | -9.02 | -14.03 |
| Pb6 | -60.080 | +0.26 | -9.92 | -15.29 |
| Pb7 | -59.726 | -0.10 | -10.46 | -15.94 |
| Pb8 | -59.433 | -0.39 | -11.51 | -17.91 |
| Pb9 | -59.497 | -0.33 | -11.88 | -18.32 |
| Pb10 | -60.134 | +0.31 | -8.64 | -13.52 |
| Pb11 | -60.242 | +0.42 | -8.98 | -14.13 |
| Br1 | -68.587 | +0.21 | +6.03 | +8.25 |
| Br2 | -68.184 | -0.19 | +5.61 | +6.97 |
| Br3 | -68.454 | +0.08 | +5.31 | +7.07 |
| Br4 | -68.457 | +0.08 | +5.45 | +7.73 |
| Br5 | -68.406 | +0.03 | +5.37 | +7.69 |
| Br6 | -68.646 | +0.27 | +5.36 | +7.25 |
| Br7 | -68.202 | -0.18 | +6.07 | +8.11 |
| Br8 | -68.353 | -0.02 | +5.35 | +7.84 |
| Br9 | -68.593 | +0.22 | +6.42 | +8.85 |
| Br10 | -68.663 | +0.29 | +5.50 | +7.77 |
| Br11 | -68.284 | -0.09 | +5.36 | +6.81 |
| Br12 | -68.573 | +0.20 | +4.81 | +7.85 |
| Br13 | -68.225 | -0.15 | +5.95 | +8.51 |
| Br14 | -68.221 | -0.16 | +6.09 | +8.96 |
| Br15 | -68.335 | -0.04 | +5.29 | +6.46 |
| Br16 | -68.430 | +0.05 | +5.85 | +7.79 |
| Br17 | -68.679 | +0.30 | +6.74 | +8.09 |
| Br18 | -68.227 | -0.15 | +5.90 | +7.91 |
| Br19 | -67.603 | -0.77 | +5.73 | +6.50 |
| Br20 | -68.337 | -0.04 | +6.67 | +7.67 |
| Br21 | -68.315 | -0.06 | +5.89 | +8.50 |
| Br22 | -68.605 | +0.23 | +5.48 | +7.51 |
| Br23 | -67.736 | -0.64 | +5.93 | +6.53 |
| Br24 | -68.272 | -0.10 | +5.20 | +7.23 |
| Br25 | -68.344 | -0.03 | +5.71 | +8.01 |
| Br26 | -68.813 | +0.44 | +6.27 | +8.85 |
| Br27 | -68.295 | -0.08 | +5.61 | +7.50 |
| Br28 | -68.467 | +0.09 | +4.54 | +7.44 |
| Br29 | -68.401 | +0.02 | +5.36 | +8.34 |
| Br30 | -68.360 | -0.02 | +5.40 | +8.26 |
| Br31 | -68.402 | +0.02 | +5.61 | +8.48 |
| Br32 | -68.592 | +0.22 | +6.57 | +7.84 |
| O1 | -122.112 | +0.08 | +13.77 | +21.00 |
| O2 | -121.964 | -0.07 | +11.49 | +19.43 |
| O3 | -121.984 | -0.05 | +11.73 | +19.16 |
| O4 | -122.058 | +0.03 | +11.44 | +18.77 |

The Madelung potentials are Ewald sums over point charges at the other nuclei. A higher one binds electrons more tightly, but it leaves out the atom's own charge and the shapes of its neighbours, so it need not follow small shifts. Their energy, E = ½ Σ qV, is -3.44 eV per atom with the Bader charges and -7.20 with the nominal ones.

### Ordering F1-40 (P1)

The cell has 64 atoms, and these vectors in Å, which fix the axes x, y and z and all fractional coordinates: a₁ = (11.6373, 0.0012, 0.0001); a₂ = (-5.1807, 10.6635, -0.0037); a₃ = (-3.6587, -4.3918, 16.3222). The density is that of r²SCAN+rVV10 in VASP at 600 eV, on a 2×2×1 mesh of k-points, and is tabulated on a grid of 180×180×250 points.

```
       N       E                     dE             d eps       ncg     rms          rms(c)
DAV:   1    -0.129687582194E+04   -0.12969E+04   -0.99915E+00  3064   0.123E+01    0.308E+00
DAV:   2    -0.129680052420E+04    0.75298E-01   -0.14024E+00  4400   0.613E+00    0.264E+00
DAV:   3    -0.129679882846E+04    0.16957E-02   -0.24699E-01  4832   0.163E+00    0.165E+00
DAV:   4    -0.129679226337E+04    0.65651E-02   -0.34338E-02  4328   0.931E-01    0.776E-01
DAV:   5    -0.129679132946E+04    0.93390E-03   -0.33490E-02  4448   0.580E-01    0.262E-01
DAV:   6    -0.129679176870E+04   -0.43923E-03   -0.15832E-02  4840   0.427E-01    0.238E-01
DAV:   7    -0.129679116177E+04    0.60692E-03   -0.23498E-03  4080   0.236E-01    0.139E-01
DAV:   8    -0.129679115440E+04    0.73698E-05   -0.21767E-03  4152   0.105E-01    0.531E-02
DAV:   9    -0.129679112720E+04    0.27203E-04   -0.16395E-04  3360   0.742E-02    0.331E-02
DAV:  10    -0.129679112789E+04   -0.69376E-06   -0.12164E-04  3144   0.330E-02
   1 F= -.12967911E+04 E0= -.12967911E+04  d E =-.181857-100
```

This is critic2's table, with the atoms in order of atomic number. Volumes are in bohr³, each of 0.14818 Å³. The last column has the valence electrons in each basin, and the columns cp, ncp and mult, which label the sites, aren't used. Nor are Pop and Lap, the sums of the whole density and its Laplacian, which the cusps spoil.

```
* Integrated atomic properties
# Integrable properties 1 to 4
# Id   cp   ncp   Name  Z   mult     Volume            Pop             Lap          electrons
  1    1    1      O    8   --   1.07613594E+02  9.26802394E+00  1.01802251E+00  7.24048972E+00
  2    2    2      O    8   --   1.00455791E+02  9.23550523E+00  1.35487374E+01  7.22783083E+00
  3    3    3      O    8   --   1.07670208E+02  9.23749790E+00  1.27174912E+00  7.24045640E+00
  4    4    4      O    8   --   1.00776181E+02  9.23334356E+00  9.26615231E+00  7.22848191E+00
  5    5    5      K    19  --   1.46513332E+02  1.78274215E+01 -5.57282525E+00  8.15432468E+00
  6    6    6      K    19  --   1.42891997E+02  1.77919114E+01 -2.08857066E+00  8.15683601E+00
  7    7    7      K    19  --   1.42995248E+02  1.79825116E+01  5.05734560E-01  8.16929772E+00
  8    8    8      K    19  --   1.52472511E+02  1.78901498E+01 -4.46342766E-01  8.15514713E+00
  9    9    9      K    19  --   1.45983635E+02  1.94967027E+01  7.47770353E+00  8.15665977E+00
  10   10   10     K    19  --   1.50730558E+02  1.88475749E+01  3.51915248E+00  8.15032990E+00
  11   11   11     K    19  --   1.43039528E+02  2.09989617E+01  1.20721538E+00  8.15707227E+00
  12   12   12     K    19  --   1.53695831E+02  1.85164743E+01 -2.90694193E+00  8.15768327E+00
  13   13   13     K    19  --   1.47194320E+02  1.76463902E+01 -1.80117359E+00  8.15230929E+00
  14   14   14     K    19  --   1.42015466E+02  1.78553476E+01 -8.29689316E-04  8.15780830E+00
  15   15   15     K    19  --   1.42632149E+02  1.79910932E+01  1.11399816E+00  8.16958421E+00
  16   16   16     K    19  --   1.52100136E+02  1.77428723E+01  6.46045488E-01  8.15596092E+00
  17   17   17     K    19  --   1.46154702E+02  1.76432259E+01 -1.92287462E-01  8.15673969E+00
  18   18   18     K    19  --   1.49618823E+02  1.89366164E+01  5.27618135E+00  8.14946085E+00
  19   19   19     K    19  --   1.42564168E+02  1.78092897E+01  6.48700918E-01  8.15752278E+00
  20   20   20     K    19  --   1.52348780E+02  1.78234205E+01 -8.19215799E-01  8.15840554E+00
  21   21   21     Ca   20  --   9.82068307E+01  1.81391831E+01  2.73752713E+00  8.44546105E+00
  22   22   22     Br   35  --   2.53689913E+02  3.80798528E+01  9.05694894E-02  7.75540093E+00
  23   23   23     Br   35  --   2.83383652E+02  3.93403374E+01  2.92991424E+00  7.78151831E+00
  24   24   24     Br   35  --   2.80747574E+02  4.13217693E+01 -8.48560611E-01  7.70502136E+00
  25   25   25     Br   35  --   2.66132196E+02  3.55315723E+01  2.66962472E+00  7.72130433E+00
  26   26   26     Br   35  --   2.88676129E+02  3.45858013E+01 -9.29010223E-01  7.69497726E+00
  27   27   27     Br   35  --   2.76216054E+02  3.49190548E+01 -5.08754242E+00  7.75092987E+00
  28   28   28     Br   35  --   2.98859662E+02  3.93144108E+01  4.41355152E+00  7.81347057E+00
  29   29   29     Br   35  --   2.79706022E+02  3.81424181E+01 -5.84633092E+00  7.74447666E+00
  30   30   30     Br   35  --   2.75037742E+02  3.46595946E+01 -6.91323428E-01  7.73030270E+00
  31   31   31     Br   35  --   2.80854848E+02  3.43937181E+01 -1.07591393E+01  7.71946892E+00
  32   32   32     Br   35  --   2.62553720E+02  3.50736368E+01  1.29675766E+00  7.73544102E+00
  33   33   33     Br   35  --   2.48924447E+02  3.58436450E+01 -7.09544078E+00  7.73897797E+00
  34   34   34     Br   35  --   2.89835209E+02  5.34049641E+01  4.83790312E+01  7.72679679E+00
  35   35   35     Br   35  --   2.85690999E+02  3.46523632E+01 -6.69305962E-01  7.71767940E+00
  36   36   36     Br   35  --   2.38587036E+02  3.42511768E+01  2.66984062E+00  7.69031270E+00
  37   37   37     Br   35  --   2.78550374E+02  3.54083434E+01 -5.71089634E+00  7.74571045E+00
  38   38   38     Br   35  --   2.50644815E+02  3.46051108E+01 -1.43993957E+00  7.70745740E+00
  39   39   39     Br   35  --   2.87379552E+02  3.72013832E+01  3.27166070E-01  7.78498072E+00
  40   40   40     Br   35  --   2.85903965E+02  3.45493063E+01  1.96401090E+00  7.80825992E+00
  41   41   41     Br   35  --   3.10009806E+02  3.43313436E+01 -2.22227349E+00  7.82110562E+00
  42   42   42     Br   35  --   3.06491232E+02  4.30510036E+01 -5.16414828E+00  7.81851380E+00
  43   43   43     Br   35  --   2.78700229E+02  3.44313456E+01 -5.37545712E+00  7.74875158E+00
  44   44   44     Br   35  --   2.93919360E+02  3.48012964E+01  3.58366307E-01  7.73484682E+00
  45   45   45     Br   35  --   2.72633649E+02  3.50831673E+01 -1.78476965E+00  7.67921751E+00
  46   46   46     Br   35  --   2.71978902E+02  3.50479588E+01  4.72930416E-01  7.73086403E+00
  47   47   47     Br   35  --   2.81396574E+02  3.58667501E+01  2.12841761E+00  7.71677949E+00
  48   48   48     Br   35  --   2.62805385E+02  4.46664824E+01  4.32023420E+00  7.73830317E+00
  49   49   49     Br   35  --   2.46394636E+02  3.82085184E+01 -2.76184628E+01  7.69889218E+00
  50   50   50     Br   35  --   2.91330784E+02  3.45769649E+01  2.63328630E+00  7.69588724E+00
  51   51   51     Br   35  --   2.63536812E+02  3.57201783E+01  2.11402351E-01  7.71736939E+00
  52   52   52     Br   35  --   2.44648999E+02  3.62597842E+01  4.46305883E+01  7.75188803E+00
  53   53   53     Br   35  --   2.77775615E+02  3.57668443E+01 -8.44797435E-01  7.74214646E+00
  54   54   54     Pb   82  --   1.79713242E+02  7.52999811E+01  5.23166237E-01  1.47658865E+01
  55   55   55     Pb   82  --   1.83136476E+02  7.68428505E+01  8.53302840E-01  1.47260298E+01
  56   56   56     Pb   82  --   1.77355657E+02  8.12290764E+01  3.96099915E-01  1.47751574E+01
  57   57   57     Pb   82  --   1.80204746E+02  7.88060937E+01 -6.97731783E+00  1.47313531E+01
  58   58   58     Pb   82  --   1.80324408E+02  7.58081731E+01 -1.27681096E+01  1.48025946E+01
  59   59   59     Pb   82  --   1.80111044E+02  7.80138315E+01  1.59562910E-01  1.48245783E+01
  60   60   60     Pb   82  --   1.78537615E+02  1.05627148E+02 -5.22908596E+01  1.47677642E+01
  61   61   61     Pb   82  --   1.83832274E+02  7.43118920E+01 -4.04026033E+00  1.47309340E+01
  62   62   62     Pb   82  --   1.79118369E+02  7.49826151E+01 -1.11289482E+00  1.47807118E+01
  63   63   63     Pb   82  --   1.83757220E+02  7.73894627E+01 -5.41924798E+00  1.47326686E+01
  64   64   64     Pb   82  --   1.81435959E+02  7.71274151E+01  8.85953149E+00  1.47974083E+01
------------------------------------------------------------------------------------------------
  Sum                            1.36681967E+04  2.40644215E+03  1.66480163E-11  5.78000001E+02
```

critic2 took 33.0 s, reading the grids included, with 16 threads (AMD EPYC).

The basins hold 578.000 of the cell's 578 valence electrons, and fill 2025.42 of its 2025.42 Å³. An atom's charge is the valence count that the calculation gives it, less the electrons N in its basin. Its radius is that of a sphere of the basin's volume.

| Site | Atoms | Fractional position | Valence | N | Charge (e) | Volume (Å³) | Radius (Å) |
| --- | --- | --- | --- | --- | --- | --- | --- |
| K1 | 1 | 0.627 0.087 0.621 | 9 | 8.154 | +0.846 | 21.71 | 1.73 |
| K2 | 1 | 0.323 0.557 0.846 | 9 | 8.157 | +0.843 | 21.17 | 1.72 |
| K3 | 1 | 0.878 0.725 0.717 | 9 | 8.169 | +0.831 | 21.19 | 1.72 |
| K4 | 1 | 0.861 0.468 0.351 | 9 | 8.155 | +0.845 | 22.59 | 1.75 |
| K5 | 1 | 0.717 0.988 0.336 | 9 | 8.157 | +0.843 | 21.63 | 1.73 |
| K6 | 1 | 0.168 0.816 0.996 | 9 | 8.150 | +0.850 | 22.34 | 1.75 |
| K7 | 1 | 0.138 0.234 0.972 | 9 | 8.157 | +0.843 | 21.20 | 1.72 |
| K8 | 1 | 0.996 0.467 0.613 | 9 | 8.158 | +0.842 | 22.78 | 1.76 |
| K9 | 1 | 0.622 0.085 0.122 | 9 | 8.152 | +0.848 | 21.81 | 1.73 |
| K10 | 1 | 0.329 0.560 0.349 | 9 | 8.158 | +0.842 | 21.04 | 1.71 |
| K11 | 1 | 0.880 0.727 0.215 | 9 | 8.170 | +0.830 | 21.14 | 1.72 |
| K12 | 1 | 0.864 0.464 0.851 | 9 | 8.156 | +0.844 | 22.54 | 1.75 |
| K13 | 1 | 0.715 0.990 0.834 | 9 | 8.157 | +0.843 | 21.66 | 1.73 |
| K14 | 1 | 0.171 0.816 0.500 | 9 | 8.149 | +0.851 | 22.17 | 1.74 |
| K15 | 1 | 0.142 0.230 0.471 | 9 | 8.158 | +0.842 | 21.13 | 1.71 |
| K16 | 1 | 0.000 0.480 0.115 | 9 | 8.158 | +0.842 | 22.58 | 1.75 |
| Ca | 1 | 0.024 0.133 0.687 | 10 | 8.445 | +1.555 | 14.55 | 1.51 |
| Pb1 | 1 | 0.446 0.320 0.169 | 16 | 14.766 | +1.234 | 26.63 | 1.85 |
| Pb2 | 1 | 0.537 0.402 0.976 | 16 | 14.726 | +1.274 | 27.14 | 1.86 |
| Pb3 | 1 | 0.706 0.767 0.471 | 16 | 14.775 | +1.225 | 26.28 | 1.84 |
| Pb4 | 1 | 0.448 0.609 0.087 | 16 | 14.731 | +1.269 | 26.70 | 1.85 |
| Pb5 | 1 | 0.334 0.969 0.315 | 16 | 14.803 | +1.197 | 26.72 | 1.85 |
| Pb6 | 1 | 0.024 0.134 0.183 | 16 | 14.825 | +1.175 | 26.69 | 1.85 |
| Pb7 | 1 | 0.444 0.316 0.668 | 16 | 14.768 | +1.232 | 26.46 | 1.85 |
| Pb8 | 1 | 0.541 0.404 0.478 | 16 | 14.731 | +1.269 | 27.24 | 1.87 |
| Pb9 | 1 | 0.699 0.763 0.966 | 16 | 14.781 | +1.219 | 26.54 | 1.85 |
| Pb10 | 1 | 0.449 0.609 0.589 | 16 | 14.733 | +1.267 | 27.23 | 1.87 |
| Pb11 | 1 | 0.332 0.974 0.813 | 16 | 14.797 | +1.203 | 26.89 | 1.86 |
| Br1 | 1 | 0.757 0.894 0.652 | 7 | 7.755 | -0.755 | 37.59 | 2.08 |
| Br2 | 1 | 0.117 0.678 0.299 | 7 | 7.782 | -0.782 | 41.99 | 2.16 |
| Br3 | 1 | 0.927 0.244 0.292 | 7 | 7.705 | -0.705 | 41.60 | 2.15 |
| Br4 | 1 | 0.374 0.110 0.017 | 7 | 7.721 | -0.721 | 39.44 | 2.11 |
| Br5 | 1 | 0.406 0.846 0.195 | 7 | 7.695 | -0.695 | 42.78 | 2.17 |
| Br6 | 1 | 0.169 0.533 0.983 | 7 | 7.751 | -0.751 | 40.93 | 2.14 |
| Br7 | 1 | 0.872 0.149 0.535 | 7 | 7.814 | -0.814 | 44.29 | 2.19 |
| Br8 | 1 | 0.133 0.965 0.660 | 7 | 7.745 | -0.745 | 41.45 | 2.15 |
| Br9 | 1 | 0.491 0.870 0.932 | 7 | 7.730 | -0.730 | 40.76 | 2.13 |
| Br10 | 1 | 0.608 0.600 0.289 | 7 | 7.720 | -0.720 | 41.62 | 2.15 |
| Br11 | 1 | 0.722 0.402 0.155 | 7 | 7.735 | -0.735 | 38.91 | 2.10 |
| Br12 | 1 | 0.281 0.250 0.835 | 7 | 7.739 | -0.739 | 36.89 | 2.07 |
| Br13 | 1 | 0.589 0.194 0.320 | 7 | 7.727 | -0.727 | 42.95 | 2.17 |
| Br14 | 1 | 0.588 0.195 0.821 | 7 | 7.718 | -0.718 | 42.34 | 2.16 |
| Br15 | 1 | 0.216 0.391 0.166 | 7 | 7.690 | -0.690 | 35.35 | 2.04 |
| Br16 | 1 | 0.867 0.628 0.519 | 7 | 7.746 | -0.746 | 41.28 | 2.14 |
| Br17 | 1 | 0.746 0.887 0.148 | 7 | 7.707 | -0.707 | 37.14 | 2.07 |
| Br18 | 1 | 0.115 0.677 0.795 | 7 | 7.785 | -0.785 | 42.59 | 2.17 |
| Br19 | 1 | 0.929 0.243 0.791 | 7 | 7.808 | -0.808 | 42.37 | 2.16 |
| Br20 | 1 | 0.970 0.924 0.890 | 7 | 7.821 | -0.821 | 45.94 | 2.22 |
| Br21 | 1 | 0.972 0.921 0.388 | 7 | 7.819 | -0.819 | 45.42 | 2.21 |
| Br22 | 1 | 0.171 0.530 0.485 | 7 | 7.749 | -0.749 | 41.30 | 2.14 |
| Br23 | 1 | 0.864 0.161 0.033 | 7 | 7.735 | -0.735 | 43.55 | 2.18 |
| Br24 | 1 | 0.140 0.949 0.164 | 7 | 7.679 | -0.679 | 40.40 | 2.13 |
| Br25 | 1 | 0.497 0.868 0.437 | 7 | 7.731 | -0.731 | 40.30 | 2.13 |
| Br26 | 1 | 0.604 0.600 0.787 | 7 | 7.717 | -0.717 | 41.70 | 2.15 |
| Br27 | 1 | 0.723 0.401 0.656 | 7 | 7.738 | -0.738 | 38.94 | 2.10 |
| Br28 | 1 | 0.290 0.256 0.335 | 7 | 7.699 | -0.699 | 36.51 | 2.06 |
| Br29 | 1 | 0.399 0.852 0.688 | 7 | 7.696 | -0.696 | 43.17 | 2.18 |
| Br30 | 1 | 0.376 0.110 0.517 | 7 | 7.717 | -0.717 | 39.05 | 2.10 |
| Br31 | 1 | 0.212 0.377 0.665 | 7 | 7.752 | -0.752 | 36.25 | 2.05 |
| Br32 | 1 | 0.861 0.627 0.015 | 7 | 7.742 | -0.742 | 41.16 | 2.14 |
| O1 | 1 | 0.529 0.594 0.980 | 6 | 7.240 | -1.240 | 15.95 | 1.56 |
| O2 | 1 | 0.427 0.409 0.567 | 6 | 7.228 | -1.228 | 14.89 | 1.53 |
| O3 | 1 | 0.536 0.597 0.484 | 6 | 7.240 | -1.240 | 15.96 | 1.56 |
| O4 | 1 | 0.426 0.410 0.067 | 6 | 7.229 | -1.229 | 14.93 | 1.53 |

For an error bar the charges were found again in r²SCAN with lighter settings: 500 eV, a 1×1×1 mesh, a grid of 144×144×216 points and no rVV10.

```
* Integrated atomic properties
# Integrable properties 1 to 4
# Id   cp   ncp   Name  Z   mult     Volume            Pop             Lap          electrons
  1    1    1      O    8   --   1.07526087E+02  9.17872244E+00 -9.06796805E+00  7.24134086E+00
  2    2    2      O    8   --   1.00477437E+02  9.17279438E+00 -7.96088192E+00  7.22985378E+00
  3    3    3      O    8   --   1.07563495E+02  9.21654642E+00 -2.71516623E+01  7.24183031E+00
  4    4    4      O    8   --   1.00802905E+02  9.19185733E+00  4.46900114E+00  7.22966610E+00
  5    5    5      K    19  --   1.46519392E+02  1.79396770E+01  3.20172835E+00  8.15206316E+00
  6    6    6      K    19  --   1.42980355E+02  1.75352168E+01 -1.70092735E+00  8.15489768E+00
  7    7    7      K    19  --   1.43064663E+02  1.75283940E+01  7.18916019E-01  8.16729628E+00
  8    8    8      K    19  --   1.52793440E+02  1.75779230E+01  4.10557343E-01  8.15461962E+00
  9    9    9      K    19  --   1.46166886E+02  1.76762160E+01 -9.40682744E+00  8.15495395E+00
  10   10   10     K    19  --   1.50927321E+02  1.79429872E+01 -1.69909954E+00  8.14882102E+00
  11   11   11     K    19  --   1.43131326E+02  1.87921119E+01 -4.55107836E+00  8.15515475E+00
  12   12   12     K    19  --   1.53950911E+02  1.75811178E+01 -1.39583042E-01  8.15705651E+00
  13   13   13     K    19  --   1.47236737E+02  1.75612892E+01  1.71004461E+00  8.15009997E+00
  14   14   14     K    19  --   1.42120303E+02  1.72981077E+01 -4.30233515E-01  8.15598395E+00
  15   15   15     K    19  --   1.42706352E+02  1.76949649E+01 -4.99053758E-01  8.16765989E+00
  16   16   16     K    19  --   1.52429376E+02  1.75739628E+01  7.49570629E-01  8.15551074E+00
  17   17   17     K    19  --   1.46319752E+02  1.78485347E+01 -2.30283947E+00  8.15481294E+00
  18   18   18     K    19  --   1.49781707E+02  1.77140107E+01  1.87661311E+00  8.14791316E+00
  19   19   19     K    19  --   1.42641825E+02  1.75696848E+01 -3.40770673E-01  8.15556050E+00
  20   20   20     K    19  --   1.52585236E+02  2.03726611E+01  5.67311154E+00  8.15769880E+00
  21   21   21     Ca   20  --   9.82937995E+01  1.76382771E+01  3.60483517E-01  8.44722116E+00
  22   22   22     Br   35  --   2.53585357E+02  3.76622735E+01 -1.03642554E+01  7.75561837E+00
  23   23   23     Br   35  --   2.82976662E+02  3.47565630E+01  1.86973247E+00  7.78131660E+00
  24   24   24     Br   35  --   2.80648818E+02  3.43889865E+01  5.15953290E+00  7.70685276E+00
  25   25   25     Br   35  --   2.66008730E+02  3.51111365E+01  9.23864237E-01  7.72229187E+00
  26   26   26     Br   35  --   2.88843418E+02  3.42730312E+01 -1.24275254E+00  7.69788885E+00
  27   27   27     Br   35  --   2.76168494E+02  3.41886530E+01 -1.63990327E-01  7.75275432E+00
  28   28   28     Br   35  --   2.99195945E+02  3.42254345E+01 -1.70811060E+00  7.81539698E+00
  29   29   29     Br   35  --   2.79702619E+02  3.44982904E+01  1.24067016E+00  7.74639149E+00
  30   30   30     Br   35  --   2.74904114E+02  3.41852692E+01  6.65825232E-01  7.73280849E+00
  31   31   31     Br   35  --   2.81213586E+02  3.41247213E+01  3.04155052E+00  7.72288287E+00
  32   32   32     Br   35  --   2.62191344E+02  3.43448299E+01 -4.60405926E+00  7.73501566E+00
  33   33   33     Br   35  --   2.49086929E+02  3.41500332E+01 -1.04417176E+01  7.74086549E+00
  34   34   34     Br   35  --   2.89478654E+02  4.20105329E+01  1.67245011E+01  7.72859952E+00
  35   35   35     Br   35  --   2.85314168E+02  3.41214564E+01 -7.10531222E+00  7.71843586E+00
  36   36   36     Br   35  --   2.38729561E+02  3.51824833E+01 -7.75020693E+00  7.69597041E+00
  37   37   37     Br   35  --   2.78356225E+02  3.43711479E+01  5.80080072E-01  7.74746023E+00
  38   38   38     Br   35  --   2.50836900E+02  3.41871005E+01  1.97505406E-01  7.71588257E+00
  39   39   39     Br   35  --   2.86990524E+02  3.43812517E+01  9.15365451E-01  7.78507568E+00
  40   40   40     Br   35  --   2.85798357E+02  4.25206121E+01  2.10663593E+01  7.81013409E+00
  41   41   41     Br   35  --   3.09875650E+02  3.43441115E+01  7.90485570E-02  7.82350008E+00
  42   42   42     Br   35  --   3.06344813E+02  3.73013023E+01 -5.50125926E+00  7.82079132E+00
  43   43   43     Br   35  --   2.78686249E+02  3.41466879E+01 -3.15711711E+00  7.75237633E+00
  44   44   44     Br   35  --   2.94341332E+02  3.47491924E+01 -3.20415205E+00  7.73787264E+00
  45   45   45     Br   35  --   2.72736370E+02  3.40853306E+01 -9.42254318E-01  7.68214762E+00
  46   46   46     Br   35  --   2.71877402E+02  3.41389481E+01 -1.56786951E+00  7.73350394E+00
  47   47   47     Br   35  --   2.81770286E+02  3.43740437E+01  2.71648705E+00  7.72034130E+00
  48   48   48     Br   35  --   2.62408428E+02  3.54454756E+01 -2.18636536E+00  7.73803308E+00
  49   49   49     Br   35  --   2.46592558E+02  3.41953634E+01 -9.46996178E+00  7.70163947E+00
  50   50   50     Br   35  --   2.91547284E+02  3.41732632E+01  3.32107351E+00  7.69912429E+00
  51   51   51     Br   35  --   2.63412292E+02  3.43848567E+01 -4.58885681E-01  7.71831314E+00
  52   52   52     Br   35  --   2.44513792E+02  3.41403226E+01 -6.88588917E+00  7.74963638E+00
  53   53   53     Br   35  --   2.77552057E+02  3.52694482E+01 -5.77566180E+00  7.74392286E+00
  54   54   54     Pb   82  --   1.79752301E+02  7.58632839E+01  6.83116219E+00  1.47627024E+01
  55   55   55     Pb   82  --   1.83279467E+02  7.88711327E+01  3.32200557E+00  1.47235998E+01
  56   56   56     Pb   82  --   1.77214052E+02  7.40428535E+01  2.58720003E+00  1.47705321E+01
  57   57   57     Pb   82  --   1.79813940E+02  7.60204064E+01 -7.67742840E-01  1.47248350E+01
  58   58   58     Pb   82  --   1.80343847E+02  7.55801957E+01 -1.52855607E+00  1.47991032E+01
  59   59   59     Pb   82  --   1.79471591E+02  7.48913601E+01  1.13245730E+00  1.48130320E+01
  60   60   60     Pb   82  --   1.78545547E+02  7.38308588E+01  8.18737623E+00  1.47647419E+01
  61   61   61     Pb   82  --   1.83999860E+02  8.14443549E+01  3.17573566E+01  1.47288009E+01
  62   62   62     Pb   82  --   1.78992528E+02  8.32760944E+01  1.12191085E+01  1.47763359E+01
  63   63   63     Pb   82  --   1.83642854E+02  7.71141699E+01  4.76341497E+00  1.47296020E+01
  64   64   64     Pb   82  --   1.81432478E+02  7.42758550E+01  2.60534151E+00  1.47938551E+01
------------------------------------------------------------------------------------------------
  Sum                            1.36681967E+04  2.30924778E+03  7.51887441E-12  5.78000000E+02
```

critic2 took 23.2 s, reading the grids included, with 16 threads (AMD EPYC).

Then they were found with those settings in the hybrid HSE06.

```
       N       E                     dE             d eps       ncg     rms          rms(c)
DAV:   1    -0.310324342660E+03   -0.31032E+03   -0.30296E+01   912   0.367E+01    0.566E+00
DAV:   2    -0.310111835252E+03    0.21251E+00   -0.14248E+00  1040   0.546E+00    0.445E+00
DAV:   3    -0.309857176652E+03    0.25466E+00   -0.38024E-01  1024   0.366E+00    0.310E+00
DAV:   4    -0.309766957393E+03    0.90219E-01   -0.14542E-01   944   0.229E+00    0.218E+00
DAV:   5    -0.309735850758E+03    0.31107E-01   -0.48673E-02   816   0.133E+00    0.155E+00
DAV:   6    -0.309725406640E+03    0.10444E-01   -0.22193E-02   768   0.759E-01    0.111E+00
DAV:   7    -0.309721458212E+03    0.39484E-02   -0.68227E-03   592   0.490E-01    0.806E-01
DAV:   8    -0.309719791429E+03    0.16668E-02   -0.28677E-03   592   0.315E-01    0.587E-01
DAV:   9    -0.309719080883E+03    0.71055E-03   -0.10548E-03   432   0.225E-01    0.430E-01
DAV:  10    -0.309718763998E+03    0.31689E-03   -0.73615E-04   400   0.160E-01    0.313E-01
DAV:  11    -0.309718654555E+03    0.10944E-03   -0.71199E-04   400   0.125E-01    0.215E-01
DAV:  12    -0.309718619922E+03    0.34633E-04   -0.41186E-04   384   0.110E-01    0.158E-01
DAV:  13    -0.309718606831E+03    0.13092E-04   -0.29624E-04   384   0.104E-01    0.111E-01
DAV:  14    -0.309718614418E+03   -0.75875E-05   -0.24329E-04   384   0.754E-02
   1 F= -.30971861E+03 E0= -.30971861E+03  d E =-.101819E-49
```

```
* Integrated atomic properties
# Integrable properties 1 to 4
# Id   cp   ncp   Name  Z   mult     Volume            Pop             Lap          electrons
  1    1    1      O    8   --   1.08796383E+02  9.20757769E+00 -5.88397121E+00  7.26918190E+00
  2    2    2      O    8   --   1.01628238E+02  9.20147375E+00 -5.24808780E+00  7.25741482E+00
  3    3    3      O    8   --   1.08837652E+02  9.24536002E+00 -2.60805624E+01  7.26959294E+00
  4    4    4      O    8   --   1.01966951E+02  9.22078373E+00  6.35557193E+00  7.25739193E+00
  5    5    5      K    19  --   1.46680963E+02  1.79405921E+01  3.05932005E+00  8.15311211E+00
  6    6    6      K    19  --   1.43200314E+02  1.75356519E+01 -1.59731485E+00  8.15544991E+00
  7    7    7      K    19  --   1.43284203E+02  1.75294690E+01  5.71837846E-01  8.16854121E+00
  8    8    8      K    19  --   1.53104961E+02  1.75794670E+01  3.60467245E-01  8.15611124E+00
  9    9    9      K    19  --   1.46309816E+02  1.76774559E+01 -8.95469484E+00  8.15617676E+00
  10   10   10     K    19  --   1.51134035E+02  1.79441690E+01 -1.70764937E+00  8.15010776E+00
  11   11   11     K    19  --   1.43351302E+02  1.87926987E+01 -4.59947040E+00  8.15571969E+00
  12   12   12     K    19  --   1.54283265E+02  1.75828003E+01 -2.42124744E-01  8.15852103E+00
  13   13   13     K    19  --   1.47405315E+02  1.75620790E+01  1.47672654E+00  8.15122987E+00
  14   14   14     K    19  --   1.42329984E+02  1.72985141E+01 -2.40281897E-01  8.15658150E+00
  15   15   15     K    19  --   1.42915399E+02  1.76960419E+01 -4.85175534E-01  8.16889664E+00
  16   16   16     K    19  --   1.52759941E+02  1.75754448E+01  4.92735389E-01  8.15688447E+00
  17   17   17     K    19  --   1.46472365E+02  1.78498218E+01 -2.28895429E+00  8.15611597E+00
  18   18   18     K    19  --   1.49979642E+02  1.77151111E+01  1.98329915E+00  8.14921324E+00
  19   19   19     K    19  --   1.42841861E+02  1.75701155E+01 -1.93812698E-01  8.15610419E+00
  20   20   20     K    19  --   1.52903858E+02  2.03744997E+01  5.12918368E+00  8.15915613E+00
  21   21   21     Ca   20  --   9.80917611E+01  1.76286020E+01  3.66806414E-01  8.43775940E+00
  22   22   22     Br   35  --   2.54083828E+02  3.76699162E+01 -1.00470055E+01  7.76297246E+00
  23   23   23     Br   35  --   2.83016174E+02  3.47599922E+01  1.72316095E+00  7.78436367E+00
  24   24   24     Br   35  --   2.81087634E+02  3.43966850E+01  5.09887882E+00  7.71409658E+00
  25   25   25     Br   35  --   2.66798403E+02  3.51213693E+01  1.29673259E+00  7.73295751E+00
  26   26   26     Br   35  --   2.89485495E+02  3.42830365E+01 -1.17734247E+00  7.70804474E+00
  27   27   27     Br   35  --   2.76440190E+02  3.41944870E+01 -2.27356603E-01  7.75802113E+00
  28   28   28     Br   35  --   2.99251341E+02  3.42282016E+01 -1.70429992E+00  7.81765323E+00
  29   29   29     Br   35  --   2.80246241E+02  3.45062809E+01  1.35971983E+00  7.75459567E+00
  30   30   30     Br   35  --   2.75545516E+02  3.41943352E+01  8.05723042E-01  7.74210341E+00
  31   31   31     Br   35  --   2.82269626E+02  3.41371765E+01  2.76483233E+00  7.73550590E+00
  32   32   32     Br   35  --   2.62646429E+02  3.43519607E+01 -4.22061667E+00  7.74208765E+00
  33   33   33     Br   35  --   2.49788679E+02  3.41598361E+01 -1.13057100E+01  7.75071991E+00
  34   34   34     Br   35  --   2.90352120E+02  4.20209303E+01  1.67518055E+01  7.73929836E+00
  35   35   35     Br   35  --   2.86169663E+02  3.41321958E+01 -6.92717267E+00  7.72945707E+00
  36   36   36     Br   35  --   2.39444088E+02  3.51918009E+01 -8.58668645E+00  7.70501658E+00
  37   37   37     Br   35  --   2.78789741E+02  3.43785698E+01  4.20936627E-01  7.75468263E+00
  38   38   38     Br   35  --   2.51678793E+02  3.41978273E+01  2.07720689E-01  7.72648937E+00
  39   39   39     Br   35  --   2.87037857E+02  3.43847586E+01  9.10707697E-01  7.78817491E+00
  40   40   40     Br   35  --   2.85727582E+02  4.25233481E+01  2.09476101E+01  7.81193864E+00
  41   41   41     Br   35  --   3.10214790E+02  3.43487906E+01 -4.57631712E-01  7.82837836E+00
  42   42   42     Br   35  --   3.06710389E+02  3.73061677E+01 -5.20710215E+00  7.82576721E+00
  43   43   43     Br   35  --   2.78961219E+02  3.41525391E+01 -3.49062150E+00  7.75787760E+00
  44   44   44     Br   35  --   2.94898322E+02  3.47561113E+01 -3.25459496E+00  7.74460811E+00
  45   45   45     Br   35  --   2.73788145E+02  3.40979771E+01 -9.61259113E-01  7.69495164E+00
  46   46   46     Br   35  --   2.72499415E+02  3.41479743E+01 -1.46745158E+00  7.74254574E+00
  47   47   47     Br   35  --   2.82848332E+02  3.43866783E+01  3.00211197E+00  7.73325561E+00
  48   48   48     Br   35  --   2.62837162E+02  3.54524001E+01 -1.91772817E+00  7.74476707E+00
  49   49   49     Br   35  --   2.47537486E+02  3.42073066E+01 -1.06188850E+01  7.71378263E+00
  50   50   50     Br   35  --   2.92224764E+02  3.41829238E+01  3.42831314E+00  7.70916542E+00
  51   51   51     Br   35  --   2.64201039E+02  3.43951554E+01 -4.35491759E-01  7.72899668E+00
  52   52   52     Br   35  --   2.44867566E+02  3.41462327E+01 -5.73942084E+00  7.75526181E+00
  53   53   53     Br   35  --   2.77993478E+02  3.52770183E+01 -6.47277187E+00  7.75134890E+00
  54   54   54     Pb   82  --   1.77570463E+02  7.58304799E+01  7.01530998E+00  1.47302768E+01
  55   55   55     Pb   82  --   1.80883041E+02  7.88356480E+01  3.22384687E-01  1.46887668E+01
  56   56   56     Pb   82  --   1.74924913E+02  7.40087378E+01  2.35809771E+00  1.47364955E+01
  57   57   57     Pb   82  --   1.77298027E+02  7.59842906E+01 -2.30880992E+00  1.46889740E+01
  58   58   58     Pb   82  --   1.77988289E+02  7.55465155E+01 -6.69836055E-01  1.47656601E+01
  59   59   59     Pb   82  --   1.76920101E+02  7.48572638E+01  1.44994603E+00  1.47791267E+01
  60   60   60     Pb   82  --   1.76392226E+02  7.37984592E+01  6.82359107E+00  1.47325229E+01
  61   61   61     Pb   82  --   1.81614362E+02  8.14087344E+01  3.04800672E+01  1.46940353E+01
  62   62   62     Pb   82  --   1.76700908E+02  8.32414359E+01  1.17130323E+01  1.47425107E+01
  63   63   63     Pb   82  --   1.81141860E+02  7.70777382E+01  2.50166639E+00  1.46936568E+01
  64   64   64     Pb   82  --   1.79042790E+02  7.42416057E+01  3.54159804E+00  1.47598260E+01
------------------------------------------------------------------------------------------------
  Sum                            1.36681967E+04  2.30924862E+03 -1.42597045E-12  5.78000000E+02
```

The error bar is the root of the sum of the squares of the two changes in each element's mean. It covers the settings and the choice between these two functionals, and not the choice of how to divide space.

| Element | First run (e) | Lighter settings (e) | HSE06 (e) | ± |
| --- | --- | --- | --- | --- |
| K | +0.843 | +0.844 | +0.843 | 0.002 |
| Ca | +1.555 | +1.553 | +1.562 | 0.010 |
| Pb | +1.233 | +1.238 | +1.272 | 0.034 |
| Br | -0.740 | -0.742 | -0.750 | 0.008 |
| O | -1.234 | -1.236 | -1.263 | 0.028 |

Hirshfeld's rule divides space otherwise. It shares the density at each point among the atoms in proportion to their free, neutral densities, and usually gives smaller charges. Here it was applied to the smooth valence density of the first run.

```
* Integrated atomic properties
# Integrable properties 1 to 4
# Id   cp   ncp   Name  Z   mult     Volume            Pop             Lap          electrons
  1    1    1      O    8   --   6.40127270E+01  8.45116040E+00 -2.22238873E+00  6.41774880E+00
  2    2    2      O    8   --   6.17142329E+01  8.41954008E+00 -2.24179822E+00  6.40525781E+00
  3    3    3      O    8   --   6.39428221E+01  8.41936987E+00 -2.22408369E+00  6.41641742E+00
  4    4    4      O    8   --   6.17905304E+01  8.41771347E+00 -2.23750777E+00  6.40620819E+00
  5    5    5      K    19  --   2.40946727E+02  1.84945937E+01  1.47603738E+00  8.80385893E+00
  6    6    6      K    19  --   2.29837945E+02  1.84600123E+01  1.54942389E+00  8.80703193E+00
  7    7    7      K    19  --   2.31824373E+02  1.86457370E+01  1.44784323E+00  8.81442907E+00
  8    8    8      K    19  --   2.51669165E+02  1.85247539E+01  1.39894030E+00  8.77349546E+00
  9    9    9      K    19  --   2.39499983E+02  2.01645235E+01  1.47926843E+00  8.80659602E+00
  10   10   10     K    19  --   2.52361821E+02  1.95118019E+01  1.46250508E+00  8.79797172E+00
  11   11   11     K    19  --   2.29037107E+02  2.16685540E+01  1.52446663E+00  8.80862901E+00
  12   12   12     K    19  --   2.56830155E+02  1.91396044E+01  1.35697590E+00  8.76483268E+00
  13   13   13     K    19  --   2.43608575E+02  1.83245543E+01  1.51923206E+00  8.81243825E+00
  14   14   14     K    19  --   2.28937392E+02  1.85323498E+01  1.57567297E+00  8.81640843E+00
  15   15   15     K    19  --   2.32351681E+02  1.86627186E+01  1.47489186E+00  8.82278417E+00
  16   16   16     K    19  --   2.50457847E+02  1.83753958E+01  1.38070140E+00  8.77225134E+00
  17   17   17     K    19  --   2.38448552E+02  1.83061104E+01  1.44626559E+00  8.80200458E+00
  18   18   18     K    19  --   2.49524956E+02  1.96030911E+01  1.47780320E+00  8.79917770E+00
  19   19   19     K    19  --   2.28268954E+02  1.84789562E+01  1.53710088E+00  8.80925058E+00
  20   20   20     K    19  --   2.54241128E+02  1.84576024E+01  1.38761722E+00  8.77601582E+00
  21   21   21     Ca   20  --   2.36966022E+02  1.94519141E+01  2.60318705E+00  9.72341894E+00
  22   22   22     Br   35  --   1.91548988E+02  3.74793295E+01 -1.24448671E+00  7.16933784E+00
  23   23   23     Br   35  --   2.10133359E+02  3.87917795E+01 -1.14694671E+00  7.24550295E+00
  24   24   24     Br   35  --   2.09514911E+02  4.07877583E+01 -1.11026104E+00  7.18254729E+00
  25   25   25     Br   35  --   2.03508092E+02  3.50221126E+01 -1.04013118E+00  7.22226916E+00
  26   26   26     Br   35  --   2.15091384E+02  3.40832809E+01 -1.03641067E+00  7.20161164E+00
  27   27   27     Br   35  --   2.05930193E+02  3.43665865E+01 -1.13668716E+00  7.21126533E+00
  28   28   28     Br   35  --   2.12603658E+02  3.87119794E+01 -1.25525273E+00  7.22547039E+00
  29   29   29     Br   35  --   2.05543097E+02  3.75667382E+01 -1.18514012E+00  7.18193584E+00
  30   30   30     Br   35  --   2.07884675E+02  3.41347522E+01 -1.08664703E+00  7.21588559E+00
  31   31   31     Br   35  --   2.08126116E+02  3.38558054E+01 -1.12608122E+00  7.19079311E+00
  32   32   32     Br   35  --   1.99738560E+02  3.45315269E+01 -1.10893970E+00  7.20571461E+00
  33   33   33     Br   35  --   1.90820563E+02  3.52811696E+01 -1.16407166E+00  7.18860177E+00
  34   34   34     Br   35  --   2.14082416E+02  5.28994267E+01 -1.08924149E+00  7.23049772E+00
  35   35   35     Br   35  --   2.12862032E+02  3.41466532E+01 -1.04255642E+00  7.22131580E+00
  36   36   36     Br   35  --   1.86479535E+02  3.37290382E+01 -1.04255549E+00  7.18044544E+00
  37   37   37     Br   35  --   2.05211148E+02  3.48601729E+01 -1.13176419E+00  7.20929547E+00
  38   38   38     Br   35  --   1.94076483E+02  3.40702599E+01 -1.10064543E+00  7.18401263E+00
  39   39   39     Br   35  --   2.11472012E+02  3.66520891E+01 -1.14276258E+00  7.24812863E+00
  40   40   40     Br   35  --   2.06145069E+02  3.39238915E+01 -1.27864528E+00  7.19943094E+00
  41   41   41     Br   35  --   2.25181578E+02  3.38084204E+01 -1.07336259E+00  7.30845879E+00
  42   42   42     Br   35  --   2.25163730E+02  4.25362291E+01 -1.07728832E+00  7.31400016E+00
  43   43   43     Br   35  --   2.07355517E+02  3.38809926E+01 -1.13129039E+00  7.21093884E+00
  44   44   44     Br   35  --   2.17108094E+02  3.42804963E+01 -1.07571676E+00  7.22482281E+00
  45   45   45     Br   35  --   2.08666375E+02  3.45961511E+01 -9.95166284E-01  7.20114358E+00
  46   46   46     Br   35  --   2.06096334E+02  3.45217540E+01 -1.08922852E+00  7.21531626E+00
  47   47   47     Br   35  --   2.07723388E+02  3.53280290E+01 -1.13019129E+00  7.18736964E+00
  48   48   48     Br   35  --   1.98972014E+02  4.41220520E+01 -1.14724669E+00  7.20637124E+00
  49   49   49     Br   35  --   1.93888665E+02  3.77090531E+01 -1.03500244E+00  7.20895563E+00
  50   50   50     Br   35  --   2.16679939E+02  3.40733478E+01 -1.03913416E+00  7.20150650E+00
  51   51   51     Br   35  --   2.02151012E+02  3.52081984E+01 -1.04722713E+00  7.21595159E+00
  52   52   52     Br   35  --   1.85076639E+02  3.56657933E+01 -1.20098108E+00  7.17392107E+00
  53   53   53     Br   35  --   2.05169945E+02  3.52195851E+01 -1.13090004E+00  7.20659068E+00
  54   54   54     Pb   82  --   2.44691176E+02  7.61003325E+01  1.70049580E+00  1.55628634E+01
  55   55   55     Pb   82  --   2.49060622E+02  7.76783864E+01  1.97170044E+00  1.55621416E+01
  56   56   56     Pb   82  --   2.43646422E+02  8.20024857E+01  1.63900465E+00  1.55471947E+01
  57   57   57     Pb   82  --   2.45587378E+02  7.96250469E+01  1.94491898E+00  1.55519428E+01
  58   58   58     Pb   82  --   2.55476266E+02  7.65489801E+01  1.35842962E+00  1.55349267E+01
  59   59   59     Pb   82  --   2.50610577E+02  7.87426724E+01  1.28323979E+00  1.55449945E+01
  60   60   60     Pb   82  --   2.42190759E+02  1.06421171E+02  1.69572328E+00  1.55585875E+01
  61   61   61     Pb   82  --   2.48991639E+02  7.51453603E+01  1.96793919E+00  1.55650202E+01
  62   62   62     Pb   82  --   2.46963679E+02  7.57616636E+01  1.64851643E+00  1.55581881E+01
  63   63   63     Pb   82  --   2.48830697E+02  7.82017300E+01  1.92827446E+00  1.55469068E+01
  64   64   64     Pb   82  --   2.55869255E+02  7.78598150E+01  1.33156522E+00  1.55215993E+01
------------------------------------------------------------------------------------------------
  Sum                            1.36681967E+04  2.40644215E+03  5.22344479E-09  5.78000001E+02
```

critic2 took 62.6 s, reading the grids included, with 16 threads (AMD EPYC).

| Element | Valence | Mean N | Hirshfeld charge (e) | Bader charge (e) |
| --- | --- | --- | --- | --- |
| K | 9 | 8.799 | +0.201 | +0.843 |
| Ca | 10 | 9.723 | +0.277 | +1.555 |
| Pb | 16 | 15.550 | +0.450 | +1.233 |
| Br | 7 | 7.212 | -0.212 | -0.740 |
| O | 6 | 6.411 | -0.411 | -1.234 |

The nominal charges are oxidation states that were assumed with the composition, and not calculated, so they need not be this structure's. Against them the mean Bader charges are K +0.84 for +1 (84%), Ca +1.55 for +2 (78%), Pb +1.23 for +2 (62%), Br -0.74 for -1 (74%) and O -1.23 for -2 (62%).

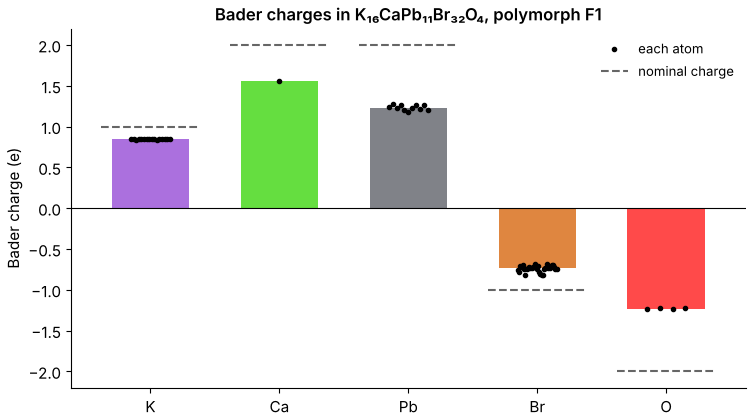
Ordering F1-40 (P1). The Bader charge of each atom (dots) and each element's mean (bars), with the assumed nominal charges (dashed).

Neighbours are pairs with no third atom in the sphere that they span, and within 1.2 times either atom's nearest distance, with each distance scaled by the two covalent radii. A contact with under a fifth of the density of the densest one between the same elements is left out, as is one whose line dips twice. Along each pair's straight line the density of all electrons was interpolated, and its least value found. That lies close to the bond critical point of an unbent bond. It is low where closed shells touch, and higher where electrons are shared. Its place divides the distance into two radii.

| Pair | Distance (Å) | In the cell | Least density (e/Å³) | First radius (Å) | Second radius (Å) |
| --- | --- | --- | --- | --- | --- |
| Pb9–O1 | 2.199 | 1 | 0.584 | 1.17 | 1.03 |
| Pb3–O3 | 2.203 | 1 | 0.577 | 1.17 | 1.04 |
| Pb7–O2 | 2.212 | 1 | 0.565 | 1.17 | 1.04 |
| Pb1–O4 | 2.213 | 1 | 0.565 | 1.17 | 1.04 |
| Pb10–O2 | 2.229 | 1 | 0.543 | 1.18 | 1.05 |
| Pb4–O4 | 2.231 | 1 | 0.541 | 1.18 | 1.05 |
| Pb2–O4 | 2.240 | 1 | 0.532 | 1.19 | 1.05 |
| Pb8–O2 | 2.245 | 1 | 0.528 | 1.19 | 1.06 |
| Pb10–O3 | 2.269 | 1 | 0.496 | 1.20 | 1.07 |
| Pb4–O1 | 2.276 | 1 | 0.489 | 1.21 | 1.07 |
| Pb8–O3 | 2.302 | 1 | 0.462 | 1.22 | 1.08 |
| Pb2–O1 | 2.307 | 1 | 0.457 | 1.22 | 1.08 |
| Pb6–Br3 | 2.837 | 1 | 0.298 | 1.36 | 1.48 |
| Pb5–Br5 | 2.855 | 1 | 0.291 | 1.37 | 1.48 |
| Pb11–Br29 | 2.859 | 1 | 0.289 | 1.37 | 1.49 |
| Pb11–Br14 | 2.938 | 1 | 0.246 | 1.41 | 1.53 |
| Pb5–Br13 | 2.968 | 1 | 0.233 | 1.42 | 1.54 |
| Pb5–Br24 | 2.975 | 1 | 0.228 | 1.43 | 1.55 |
| Pb6–Br15 | 2.990 | 1 | 0.222 | 1.44 | 1.55 |
| Pb6–Br23 | 2.998 | 1 | 0.223 | 1.44 | 1.56 |
| Pb8–Br28 | 2.999 | 1 | 0.213 | 1.44 | 1.56 |
| Pb1–Br11 | 3.004 | 1 | 0.212 | 1.44 | 1.56 |
| Pb10–Br22 | 3.011 | 1 | 0.212 | 1.45 | 1.57 |
| Pb7–Br27 | 3.014 | 1 | 0.208 | 1.45 | 1.57 |
| Pb2–Br12 | 3.018 | 1 | 0.204 | 1.45 | 1.57 |
| Pb4–Br6 | 3.021 | 1 | 0.208 | 1.45 | 1.57 |
| Pb7–Br30 | 3.024 | 1 | 0.205 | 1.45 | 1.57 |
| Pb9–Br32 | 3.031 | 1 | 0.202 | 1.45 | 1.58 |
| Pb3–Br16 | 3.050 | 1 | 0.196 | 1.46 | 1.59 |
| Pb1–Br4 | 3.051 | 1 | 0.195 | 1.46 | 1.59 |
| Pb6–Br24 | 3.062 | 1 | 0.197 | 1.50 | 1.56 |
| Pb7–Br31 | 3.074 | 1 | 0.183 | 1.48 | 1.60 |
| Pb11–Br8 | 3.088 | 1 | 0.184 | 1.48 | 1.61 |
| Pb9–Br26 | 3.096 | 1 | 0.178 | 1.49 | 1.61 |
| Pb3–Br1 | 3.102 | 1 | 0.178 | 1.49 | 1.61 |
| Pb9–Br17 | 3.106 | 1 | 0.177 | 1.49 | 1.62 |
| Pb1–Br15 | 3.121 | 1 | 0.167 | 1.50 | 1.62 |
| Pb6–Br17 | 3.137 | 1 | 0.168 | 1.54 | 1.60 |
| Pb3–Br10 | 3.140 | 1 | 0.164 | 1.51 | 1.63 |
| Pb1–Br10 | 3.144 | 1 | 0.164 | 1.51 | 1.63 |
| Pb3–Br25 | 3.148 | 1 | 0.166 | 1.51 | 1.64 |
| Pb7–Br26 | 3.172 | 1 | 0.155 | 1.52 | 1.65 |
| Pb9–Br9 | 3.179 | 1 | 0.156 | 1.56 | 1.62 |
| Pb5–Br2 | 3.195 | 1 | 0.152 | 1.57 | 1.63 |
| Pb6–Br28 | 3.197 | 1 | 0.147 | 1.57 | 1.63 |
| Pb11–Br9 | 3.201 | 1 | 0.148 | 1.54 | 1.66 |
| Pb5–Br25 | 3.232 | 1 | 0.140 | 1.58 | 1.65 |
| Pb11–Br18 | 3.232 | 1 | 0.142 | 1.58 | 1.65 |
| Pb8–Br27 | 3.365 | 1 | 0.108 | 1.65 | 1.72 |
| Ca–Br19 | 2.761 | 1 | 0.224 | 1.24 | 1.52 |
| Ca–Br8 | 2.824 | 1 | 0.197 | 1.27 | 1.55 |
| Ca–Br31 | 2.900 | 1 | 0.165 | 1.28 | 1.62 |
| Ca–Br7 | 2.920 | 1 | 0.163 | 1.28 | 1.64 |
| Ca–Br1 | 3.022 | 1 | 0.127 | 1.33 | 1.69 |
| Ca–Br12 | 3.096 | 1 | 0.105 | 1.36 | 1.73 |
| K2–O1 | 2.781 | 1 | 0.107 | 1.39 | 1.39 |
| K10–O3 | 2.799 | 1 | 0.103 | 1.40 | 1.40 |
| K15–O2 | 2.966 | 1 | 0.072 | 1.48 | 1.48 |
| K7–O4 | 2.982 | 1 | 0.069 | 1.49 | 1.49 |
| K3–Br1 | 3.105 | 1 | 0.106 | 1.43 | 1.68 |
| K3–Br18 | 3.126 | 1 | 0.104 | 1.44 | 1.69 |
| K11–Br17 | 3.129 | 1 | 0.101 | 1.44 | 1.69 |
| K12–Br19 | 3.138 | 1 | 0.096 | 1.44 | 1.69 |
| K16–Br15 | 3.138 | 1 | 0.097 | 1.44 | 1.69 |
| K8–Br31 | 3.146 | 1 | 0.095 | 1.45 | 1.70 |
| K7–Br12 | 3.151 | 1 | 0.097 | 1.45 | 1.70 |
| K11–Br2 | 3.158 | 1 | 0.098 | 1.45 | 1.71 |
| K15–Br28 | 3.165 | 1 | 0.094 | 1.46 | 1.71 |
| K10–Br15 | 3.166 | 1 | 0.092 | 1.46 | 1.71 |
| K11–Br21 | 3.166 | 1 | 0.096 | 1.46 | 1.71 |
| K6–Br4 | 3.171 | 1 | 0.092 | 1.46 | 1.71 |
| K4–Br3 | 3.173 | 1 | 0.088 | 1.46 | 1.71 |
| K2–Br31 | 3.174 | 1 | 0.091 | 1.46 | 1.71 |
| K14–Br30 | 3.181 | 1 | 0.090 | 1.46 | 1.72 |
| K3–Br20 | 3.195 | 1 | 0.090 | 1.47 | 1.73 |
| K8–Br27 | 3.207 | 1 | 0.083 | 1.48 | 1.73 |
| K16–Br11 | 3.214 | 1 | 0.082 | 1.48 | 1.74 |
| K4–Br16 | 3.215 | 1 | 0.086 | 1.48 | 1.74 |
| K12–Br32 | 3.221 | 1 | 0.085 | 1.48 | 1.74 |
| K15–Br21 | 3.227 | 1 | 0.084 | 1.45 | 1.77 |
| K9–Br4 | 3.228 | 1 | 0.084 | 1.48 | 1.74 |
| K10–Br25 | 3.235 | 1 | 0.082 | 1.49 | 1.75 |
| K2–Br6 | 3.236 | 1 | 0.081 | 1.49 | 1.75 |
| K7–Br20 | 3.236 | 1 | 0.083 | 1.46 | 1.78 |
| K1–Br30 | 3.238 | 1 | 0.082 | 1.49 | 1.75 |
| K10–Br22 | 3.239 | 1 | 0.081 | 1.49 | 1.75 |
| K12–Br27 | 3.239 | 1 | 0.081 | 1.49 | 1.75 |
| K4–Br11 | 3.245 | 1 | 0.080 | 1.49 | 1.75 |
| K13–Br19 | 3.252 | 1 | 0.079 | 1.50 | 1.76 |
| K6–Br24 | 3.254 | 1 | 0.076 | 1.50 | 1.76 |
| K16–Br6 | 3.258 | 1 | 0.078 | 1.50 | 1.76 |
| K5–Br3 | 3.259 | 1 | 0.078 | 1.50 | 1.76 |
| K8–Br22 | 3.264 | 1 | 0.077 | 1.47 | 1.80 |
| K12–Br14 | 3.266 | 1 | 0.073 | 1.50 | 1.76 |
| K4–Br13 | 3.272 | 1 | 0.073 | 1.51 | 1.77 |
| K2–Br9 | 3.273 | 1 | 0.076 | 1.47 | 1.80 |
| K14–Br8 | 3.282 | 1 | 0.071 | 1.51 | 1.77 |
| K9–Br17 | 3.283 | 1 | 0.073 | 1.51 | 1.77 |
| K1–Br1 | 3.287 | 1 | 0.072 | 1.51 | 1.77 |
| K16–Br32 | 3.287 | 1 | 0.072 | 1.51 | 1.77 |
| K8–Br16 | 3.294 | 1 | 0.071 | 1.52 | 1.78 |
| K16–Br2 | 3.296 | 1 | 0.073 | 1.48 | 1.81 |
| K15–Br31 | 3.312 | 1 | 0.069 | 1.52 | 1.79 |
| K1–Br27 | 3.313 | 1 | 0.069 | 1.49 | 1.82 |
| K13–Br9 | 3.320 | 1 | 0.070 | 1.49 | 1.83 |
| K8–Br18 | 3.321 | 1 | 0.070 | 1.49 | 1.83 |
| K7–Br15 | 3.326 | 1 | 0.068 | 1.53 | 1.80 |
| K9–Br11 | 3.330 | 1 | 0.067 | 1.50 | 1.83 |
| K5–Br25 | 3.331 | 1 | 0.069 | 1.50 | 1.83 |
| K4–Br2 | 3.332 | 1 | 0.068 | 1.50 | 1.83 |
| K6–Br6 | 3.332 | 1 | 0.068 | 1.50 | 1.83 |
| K1–Br7 | 3.333 | 1 | 0.067 | 1.50 | 1.83 |
| K2–Br18 | 3.339 | 1 | 0.066 | 1.50 | 1.84 |
| K3–Br27 | 3.341 | 1 | 0.066 | 1.50 | 1.84 |
| K9–Br23 | 3.341 | 1 | 0.066 | 1.50 | 1.84 |
| K15–Br7 | 3.341 | 1 | 0.067 | 1.50 | 1.84 |
| K8–Br7 | 3.344 | 1 | 0.067 | 1.50 | 1.84 |
| K16–Br23 | 3.344 | 1 | 0.067 | 1.50 | 1.84 |
| K10–Br2 | 3.354 | 1 | 0.064 | 1.51 | 1.84 |
| K11–Br11 | 3.357 | 1 | 0.065 | 1.51 | 1.85 |
| K7–Br23 | 3.358 | 1 | 0.065 | 1.51 | 1.85 |
| K13–Br14 | 3.359 | 1 | 0.064 | 1.51 | 1.85 |
| K12–Br18 | 3.361 | 1 | 0.065 | 1.51 | 1.85 |
| K5–Br21 | 3.365 | 1 | 0.066 | 1.51 | 1.85 |
| K14–Br22 | 3.366 | 1 | 0.063 | 1.51 | 1.85 |
| K14–Br16 | 3.367 | 1 | 0.062 | 1.52 | 1.85 |
| K13–Br20 | 3.372 | 1 | 0.065 | 1.52 | 1.85 |
| K1–Br25 | 3.374 | 1 | 0.061 | 1.52 | 1.86 |
| K5–Br7 | 3.374 | 1 | 0.060 | 1.52 | 1.86 |
| K5–Br13 | 3.385 | 1 | 0.061 | 1.52 | 1.86 |
| K7–Br6 | 3.385 | 1 | 0.060 | 1.52 | 1.86 |
| K13–Br23 | 3.388 | 1 | 0.058 | 1.52 | 1.86 |
| K15–Br22 | 3.393 | 1 | 0.059 | 1.53 | 1.87 |
| K13–Br1 | 3.395 | 1 | 0.057 | 1.56 | 1.83 |
| K6–Br32 | 3.396 | 1 | 0.058 | 1.53 | 1.87 |
| K10–Br28 | 3.399 | 1 | 0.059 | 1.53 | 1.87 |
| K3–Br16 | 3.417 | 1 | 0.057 | 1.54 | 1.88 |
| K11–Br24 | 3.419 | 1 | 0.056 | 1.54 | 1.88 |
| K5–Br5 | 3.422 | 1 | 0.058 | 1.54 | 1.88 |
| K6–Br20 | 3.424 | 1 | 0.056 | 1.54 | 1.88 |
| K2–Br12 | 3.427 | 1 | 0.056 | 1.54 | 1.88 |
| K14–Br2 | 3.433 | 1 | 0.055 | 1.54 | 1.89 |
| K5–Br17 | 3.435 | 1 | 0.052 | 1.55 | 1.89 |
| K6–Br18 | 3.436 | 1 | 0.055 | 1.55 | 1.89 |
| K11–Br32 | 3.437 | 1 | 0.054 | 1.55 | 1.89 |
| K9–Br9 | 3.440 | 1 | 0.053 | 1.55 | 1.89 |
| K1–Br29 | 3.442 | 1 | 0.055 | 1.55 | 1.89 |
| K3–Br26 | 3.450 | 1 | 0.052 | 1.55 | 1.90 |
| K14–Br21 | 3.457 | 1 | 0.053 | 1.56 | 1.90 |
| K12–Br6 | 3.464 | 1 | 0.050 | 1.56 | 1.91 |
| K9–Br5 | 3.466 | 1 | 0.052 | 1.56 | 1.91 |
| K10–Br10 | 3.469 | 1 | 0.051 | 1.56 | 1.91 |
| K2–Br26 | 3.470 | 1 | 0.051 | 1.56 | 1.91 |
| K11–Br10 | 3.470 | 1 | 0.051 | 1.56 | 1.91 |
| K13–Br29 | 3.498 | 1 | 0.049 | 1.57 | 1.92 |
| K3–Br8 | 3.530 | 1 | 0.045 | 1.59 | 1.94 |
| K4–Br22 | 3.544 | 1 | 0.043 | 1.59 | 1.95 |
| K14–Br29 | 3.574 | 1 | 0.041 | 1.61 | 1.97 |
| K7–Br19 | 3.580 | 1 | 0.040 | 1.61 | 1.97 |
| K15–Br30 | 3.584 | 1 | 0.040 | 1.61 | 1.97 |
| K1–Br19 | 3.591 | 1 | 0.041 | 1.62 | 1.98 |
| K15–Br3 | 3.609 | 1 | 0.037 | 1.62 | 1.98 |
| K9–Br3 | 3.617 | 1 | 0.039 | 1.63 | 1.99 |
| K7–Br4 | 3.626 | 1 | 0.037 | 1.63 | 1.99 |
| K9–Br13 | 3.647 | 1 | 0.037 | 1.64 | 2.01 |
| K1–Br14 | 3.719 | 1 | 0.032 | 1.67 | 2.05 |
| K6–Br5 | 3.793 | 1 | 0.026 | 1.71 | 2.09 |
| K4–Br10 | 3.925 | 1 | 0.021 | 1.77 | 2.16 |
| K1–Ca | 4.286 | 1 | 0.023 | 1.89 | 2.40 |
| K15–Ca | 4.371 | 1 | 0.022 | 1.88 | 2.49 |
| K5–Pb3 | 3.728 | 1 | 0.031 | 1.68 | 2.05 |
| K13–Pb9 | 3.739 | 1 | 0.031 | 1.68 | 2.06 |
| K9–Pb1 | 4.208 | 1 | 0.021 | 1.85 | 2.36 |
| K1–Pb7 | 4.224 | 1 | 0.021 | 1.86 | 2.37 |
| K6–Pb11 | 4.270 | 1 | 0.015 | 1.92 | 2.35 |
| K7–Pb6 | 4.281 | 1 | 0.019 | 1.88 | 2.40 |
| K14–Pb5 | 4.281 | 1 | 0.015 | 1.93 | 2.35 |
| K5–Pb5 | 4.296 | 1 | 0.022 | 1.85 | 2.45 |
| K13–Pb11 | 4.311 | 1 | 0.022 | 1.85 | 2.46 |
| K9–Pb6 | 4.323 | 1 | 0.021 | 1.86 | 2.46 |
| K1–K13 | 4.058 | 1 | 0.011 | 2.03 | 2.03 |
| K11–K4 | 4.070 | 1 | 0.012 | 2.04 | 2.04 |
| K12–K6 | 4.089 | 1 | 0.011 | 2.04 | 2.04 |
| K12–K3 | 4.090 | 1 | 0.012 | 2.04 | 2.04 |
| K5–K9 | 4.091 | 1 | 0.011 | 2.05 | 2.05 |
| K11–K16 | 4.097 | 1 | 0.014 | 2.05 | 2.05 |
| K14–K4 | 4.105 | 1 | 0.011 | 2.05 | 2.05 |
| K3–K8 | 4.202 | 1 | 0.015 | 2.10 | 2.10 |
| K15–K5 | 4.363 | 1 | 0.013 | 2.18 | 2.18 |
| K13–K7 | 4.365 | 1 | 0.013 | 2.18 | 2.18 |
| K12–K16 | 4.454 | 1 | 0.012 | 2.23 | 2.23 |
| K4–K8 | 4.479 | 1 | 0.012 | 2.24 | 2.24 |
| K15–K8 | 4.566 | 1 | 0.018 | 2.05 | 2.51 |
| K16–K6 | 4.586 | 1 | 0.013 | 2.38 | 2.20 |
| K2–K7 | 4.589 | 1 | 0.015 | 2.16 | 2.43 |

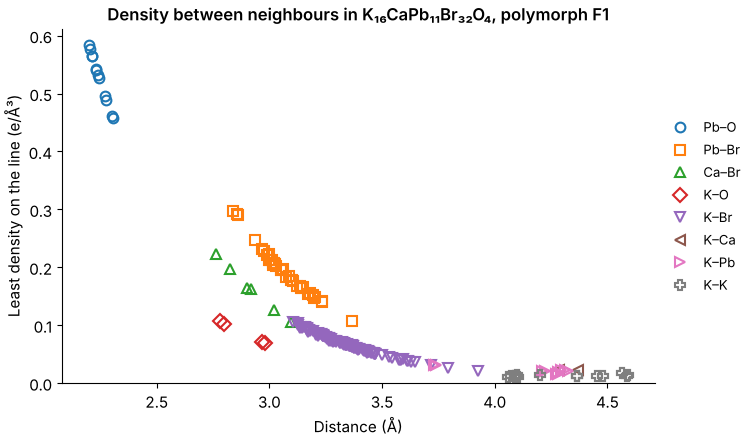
Ordering F1-40 (P1). The least electron density on the straight line between each pair of neighbours, against their distance.

This is the density in e/Å³ along the densest contact of each pair of elements, against the share of the way from the first atom to the second.

| Share | Pb–O, 2.20 Å | Pb–Br, 2.84 Å | Ca–Br, 2.76 Å | K–O, 2.78 Å | K–Br, 3.10 Å | K–Ca, 4.29 Å | K–Pb, 3.73 Å | K–K, 4.57 Å |
| --- | --- | --- | --- | --- | --- | --- | --- | --- |
| 0.15 | 50.3 | 21.9 | 5.83 | 4.67 | 4.14 | 2.41 | 3.25 | 2.02 |
| 0.20 | 20.2 | 9.16 | 3.83 | 3.27 | 2.63 | 0.892 | 1.55 | 0.665 |
| 0.25 | 10.3 | 3.66 | 2 | 1.92 | 1.33 | 0.29 | 0.612 | 0.198 |
| 0.30 | 5.04 | 1.55 | 0.942 | 0.992 | 0.614 | 0.0962 | 0.229 | 0.0636 |
| 0.35 | 2.48 | 0.75 | 0.454 | 0.486 | 0.281 | 0.0392 | 0.0892 | 0.0284 |
| 0.40 | 1.31 | 0.435 | 0.265 | 0.241 | 0.146 | 0.0251 | 0.0419 | 0.0201 |
| 0.45 | 0.805 | 0.317 | 0.224 | 0.137 | 0.106 | 0.0234 | 0.031 | 0.0185 |
| 0.50 | 0.611 | 0.301 | 0.262 | 0.107 | 0.121 | 0.0255 | 0.0376 | 0.018 |
| 0.55 | 0.593 | 0.355 | 0.357 | 0.126 | 0.179 | 0.0285 | 0.0608 | 0.0178 |
| 0.60 | 0.713 | 0.478 | 0.517 | 0.195 | 0.291 | 0.0322 | 0.111 | 0.019 |
| 0.65 | 1 | 0.691 | 0.762 | 0.338 | 0.482 | 0.0407 | 0.214 | 0.0273 |
| 0.70 | 1.54 | 1.01 | 1.11 | 0.625 | 0.789 | 0.0735 | 0.446 | 0.0635 |
| 0.75 | 2.43 | 1.52 | 1.66 | 1.21 | 1.25 | 0.214 | 1.04 | 0.2 |
| 0.80 | 3.83 | 2.95 | 3.31 | 2.35 | 2.19 | 0.767 | 2.92 | 0.669 |
| 0.85 | 5.72 | 11.4 | 13.1 | 4.36 | 7.29 | 2.54 | 9.58 | 2.02 |

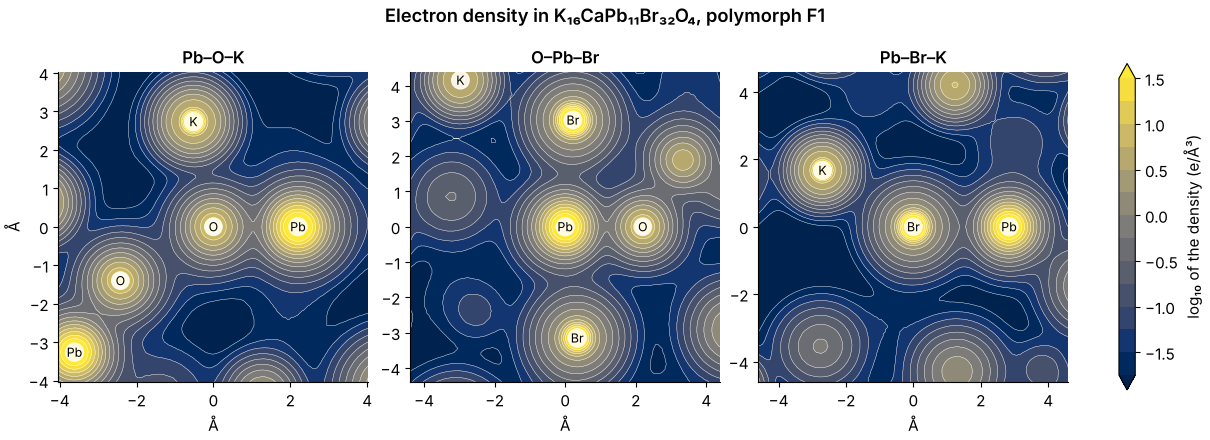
Ordering F1-40 (P1). The density of all electrons in planes through Pb–O–K, O–Pb–Br and Pb–Br–K, with contours a quarter of a decade apart. Atoms within 0.35 Å of a plane are labelled.

The electron localisation function, ELF, is near 1 where electrons pair, 0.5 in a uniform gas, and near 0 between closed shells. It was found from the smooth valence orbitals on a grid of 70×72×108 points, so it is only qualitative near a nucleus, and means nothing inside the cores. These are its values along the same lines.

| Share | Pb–O | Pb–Br | Ca–Br | K–O | K–Br | K–Ca | K–Pb | K–K |
| --- | --- | --- | --- | --- | --- | --- | --- | --- |
| 0.25 | 0.16 | 0.20 | 0.84 | 0.87 | 0.86 | 0.64 | 0.81 | 0.47 |
| 0.30 | 0.16 | 0.34 | 0.69 | 0.83 | 0.76 | 0.19 | 0.58 | 0.08 |
| 0.35 | 0.24 | 0.39 | 0.33 | 0.69 | 0.41 | 0.02 | 0.18 | 0.01 |
| 0.40 | 0.32 | 0.29 | 0.11 | 0.32 | 0.09 | 0.01 | 0.02 | 0.01 |
| 0.45 | 0.31 | 0.22 | 0.12 | 0.07 | 0.04 | 0.01 | 0.01 | 0.01 |
| 0.50 | 0.25 | 0.31 | 0.37 | 0.03 | 0.14 | 0.02 | 0.04 | 0.01 |
| 0.55 | 0.29 | 0.52 | 0.69 | 0.10 | 0.50 | 0.02 | 0.21 | 0.01 |
| 0.60 | 0.48 | 0.72 | 0.83 | 0.38 | 0.77 | 0.02 | 0.43 | 0.01 |
| 0.65 | 0.70 | 0.82 | 0.87 | 0.67 | 0.85 | 0.01 | 0.47 | 0.01 |
| 0.70 | 0.81 | 0.85 | 0.88 | 0.80 | 0.89 | 0.02 | 0.49 | 0.09 |
| 0.75 | 0.82 | 0.84 | 0.86 | 0.86 | 0.89 | 0.25 | 0.47 | 0.52 |

| Pair | Mean ELF where the density is least |
| --- | --- |
| Pb–O | 0.23 |
| Pb–Br | 0.18 |
| Ca–Br | 0.08 |
| K–O | 0.03 |
| K–Br | 0.03 |
| K–Ca | 0.01 |
| K–Pb | 0.01 |
| K–K | 0.01 |

Its maxima above 0.6 that lie over 0.45 Å from every nucleus mark bonding pairs, lone pairs, or the closed outer shell of an anion or a cation. One this close to a heavy atom can lie inside its core. In a void with almost no density the function is unreliable. Those over 0.5 Å beyond the nearest atom's covalent radius aren't listed. This is the highest beside each site.

| Nearest site | ELF | Fractional position | Distance (Å) | Next nearest | Its distance (Å) |
| --- | --- | --- | --- | --- | --- |
| Br8 | 0.90 | 0.129 0.917 0.620 | 0.80 | K14 | 2.50 |
| Br29 | 0.90 | 0.371 0.778 0.694 | 0.83 | Pb10 | 3.08 |
| Br5 | 0.90 | 0.357 0.764 0.185 | 0.85 | Pb4 | 2.99 |
| Br24 | 0.90 | 0.143 0.903 0.120 | 0.88 | K6 | 2.39 |
| Br31 | 0.90 | 0.186 0.389 0.620 | 0.82 | K8 | 2.73 |
| Br9 | 0.90 | 0.529 0.931 0.972 | 0.81 | K9 | 2.65 |
| Br25 | 0.90 | 0.529 0.931 0.481 | 0.87 | K1 | 2.51 |
| Br15 | 0.90 | 0.186 0.403 0.120 | 0.85 | K16 | 2.68 |
| Br10 | 0.89 | 0.686 0.625 0.287 | 0.83 | K11 | 2.71 |
| Br26 | 0.89 | 0.671 0.639 0.769 | 0.88 | K3 | 2.58 |
| Br1 | 0.89 | 0.700 0.917 0.639 | 0.82 | K1 | 2.54 |
| Br17 | 0.89 | 0.700 0.931 0.139 | 0.90 | K9 | 2.40 |
| Br23 | 0.89 | 0.786 0.125 0.037 | 0.85 | K9 | 2.57 |
| Br14 | 0.89 | 0.629 0.153 0.815 | 0.84 | K13 | 2.56 |
| Br3 | 0.89 | 0.943 0.319 0.296 | 0.83 | K4 | 2.51 |
| Br28 | 0.89 | 0.286 0.181 0.333 | 0.87 | Pb5 | 2.79 |
| Br2 | 0.89 | 0.171 0.653 0.315 | 0.83 | K10 | 2.53 |
| Br18 | 0.89 | 0.171 0.653 0.806 | 0.82 | K2 | 2.52 |
| Br12 | 0.89 | 0.329 0.278 0.806 | 0.82 | Pb7 | 2.96 |
| Br13 | 0.89 | 0.629 0.153 0.306 | 0.85 | K5 | 2.64 |
| Br4 | 0.89 | 0.300 0.111 0.000 | 0.85 | K7 | 2.84 |
| Br11 | 0.89 | 0.729 0.333 0.139 | 0.86 | K9 | 2.59 |
| Br22 | 0.89 | 0.171 0.514 0.435 | 0.85 | K10 | 2.53 |
| Br6 | 0.89 | 0.171 0.528 0.935 | 0.83 | K2 | 2.52 |
| Br7 | 0.89 | 0.800 0.083 0.509 | 0.83 | K5 | 2.85 |
| Br19 | 0.89 | 0.943 0.319 0.806 | 0.84 | K12 | 2.39 |
| Br30 | 0.89 | 0.314 0.125 0.500 | 0.82 | K15 | 2.79 |
| Br32 | 0.89 | 0.871 0.639 0.065 | 0.83 | K11 | 2.63 |
| Br27 | 0.89 | 0.729 0.333 0.639 | 0.86 | K1 | 2.57 |
| Br16 | 0.89 | 0.943 0.681 0.519 | 0.83 | K14 | 2.55 |
| Br21 | 0.89 | 0.029 0.000 0.417 | 0.86 | K15 | 2.39 |
| Br20 | 0.89 | 0.029 0.000 0.917 | 0.84 | K7 | 2.43 |
| K8 | 0.88 | 0.971 0.431 0.574 | 0.67 | Br7 | 2.94 |
| K16 | 0.88 | 0.971 0.444 0.074 | 0.70 | Br23 | 2.94 |
| K11 | 0.88 | 0.929 0.792 0.222 | 0.69 | Br24 | 2.85 |
| K12 | 0.88 | 0.871 0.444 0.815 | 0.67 | Br19 | 2.76 |
| K2 | 0.88 | 0.329 0.597 0.880 | 0.67 | O1 | 2.62 |
| K4 | 0.88 | 0.886 0.444 0.324 | 0.68 | Br3 | 2.64 |
| K1 | 0.88 | 0.629 0.097 0.583 | 0.68 | Br7 | 2.95 |
| K10 | 0.88 | 0.357 0.597 0.389 | 0.68 | O3 | 2.36 |
| K3 | 0.88 | 0.914 0.792 0.722 | 0.69 | Br1 | 2.77 |
| K14 | 0.88 | 0.157 0.861 0.519 | 0.68 | Br8 | 2.71 |
| K6 | 0.88 | 0.171 0.875 0.009 | 0.69 | Br4 | 2.72 |
| K15 | 0.88 | 0.186 0.292 0.472 | 0.68 | O2 | 2.55 |
| K7 | 0.88 | 0.186 0.292 0.972 | 0.67 | O4 | 2.55 |
| K5 | 0.88 | 0.771 0.042 0.361 | 0.67 | Br7 | 2.87 |
| K9 | 0.88 | 0.643 0.111 0.093 | 0.66 | Br23 | 2.83 |
| K13 | 0.88 | 0.771 0.042 0.861 | 0.69 | Br23 | 2.85 |

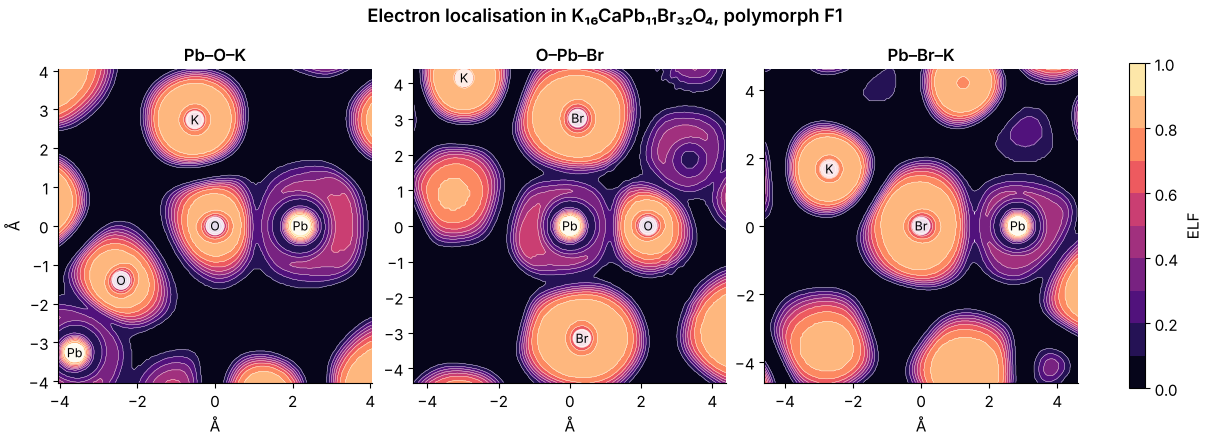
Ordering F1-40 (P1). The electron localisation function of the valence electrons in planes through Pb–O–K, O–Pb–Br and Pb–Br–K. Atoms within 0.35 Å of a plane are labelled, and values inside their cores mean nothing. Any specks or ragged edges where the density is low are numerical noise.

VASP averages an electron's electrostatic energy in the smooth density over a small sphere round each nucleus. Between atoms of one element, a lower energy tends to bind the core electrons more tightly. It isn't a core level, which also feels exchange and correlation, and the true shape of the atom's own shells inside its sphere. So calculated core levels can split by more or less. These are VASP's values in eV, with the atoms in order of atomic number.

```
 average (electrostatic) potential at core
       1-121.9239       2-121.9073       3-121.9156       4-121.9164       5 -84.4997
       6 -84.2760       7 -84.4341       8 -84.7700       9 -84.5849      10 -84.5190
      11 -84.2954      12 -84.6478      13 -84.5383      14 -84.2530      15 -84.4250
      16 -84.7401      17 -84.6129      18 -84.4913      19 -84.2304      20 -84.6691
      21-102.5618      22 -68.6570      23 -68.1226      24 -68.4357      25 -68.2136
      26 -68.2268      27 -68.2835      28 -68.0299      29 -68.4376      30 -68.2850
      31 -68.4698      32 -68.4981      33 -68.3049      34 -68.1771      35 -68.2490
      36 -68.6438      37 -68.4776      38 -68.7179      39 -68.1156      40 -68.1825
      41 -67.5217      42 -67.4640      43 -68.2554      44 -68.2127      45 -68.3922
      46 -68.2528      47 -68.5079      48 -68.4790      49 -68.3116      50 -68.2650
      51 -68.2248      52 -68.5206      53 -68.5162      54 -59.8300      55 -59.4372
      56 -59.8407      57 -59.4614      58 -60.1236      59 -60.1905      60 -59.8020
      61 -59.4155      62 -59.8554      63 -59.4636      64 -60.2254
```

| Site | Energy at the core (eV) | Below the element's mean (eV) | Madelung potential of the Bader charges (V) | Of the nominal charges (V) |
| --- | --- | --- | --- | --- |
| K1 | -84.500 | 0.00 | -6.16 | -7.59 |
| K2 | -84.276 | -0.22 | -7.30 | -9.56 |
| K3 | -84.434 | -0.07 | -6.24 | -7.68 |
| K4 | -84.770 | +0.27 | -6.26 | -8.12 |
| K5 | -84.585 | +0.09 | -5.97 | -7.15 |
| K6 | -84.519 | +0.02 | -6.51 | -8.05 |
| K7 | -84.295 | -0.20 | -7.01 | -8.94 |
| K8 | -84.648 | +0.15 | -6.43 | -8.43 |
| K9 | -84.538 | +0.04 | -6.18 | -7.61 |
| K10 | -84.253 | -0.25 | -7.37 | -9.67 |
| K11 | -84.425 | -0.07 | -6.27 | -7.68 |
| K12 | -84.740 | +0.24 | -6.29 | -8.09 |
| K13 | -84.613 | +0.11 | -5.86 | -7.02 |
| K14 | -84.491 | -0.01 | -6.64 | -8.21 |
| K15 | -84.230 | -0.27 | -7.15 | -9.19 |
| K16 | -84.669 | +0.17 | -6.44 | -8.48 |
| Ca | -102.562 | 0.00 | -10.95 | -14.15 |
| Pb1 | -59.830 | +0.04 | -10.25 | -15.99 |
| Pb2 | -59.437 | -0.35 | -11.70 | -18.18 |
| Pb3 | -59.841 | +0.05 | -10.08 | -15.84 |
| Pb4 | -59.461 | -0.32 | -11.92 | -18.92 |
| Pb5 | -60.124 | +0.34 | -8.96 | -13.74 |
| Pb6 | -60.191 | +0.40 | -8.41 | -13.31 |
| Pb7 | -59.802 | +0.02 | -10.25 | -16.05 |
| Pb8 | -59.416 | -0.37 | -11.67 | -18.20 |
| Pb9 | -59.855 | +0.07 | -9.97 | -15.67 |
| Pb10 | -59.464 | -0.32 | -11.94 | -18.90 |
| Pb11 | -60.225 | +0.44 | -8.88 | -13.58 |
| Br1 | -68.657 | +0.36 | +6.78 | +9.07 |
| Br2 | -68.123 | -0.17 | +5.83 | +7.24 |
| Br3 | -68.436 | +0.14 | +5.39 | +7.38 |
| Br4 | -68.214 | -0.08 | +5.43 | +7.85 |
| Br5 | -68.227 | -0.07 | +5.23 | +7.68 |
| Br6 | -68.284 | -0.01 | +5.27 | +6.22 |
| Br7 | -68.030 | -0.27 | +6.60 | +7.96 |
| Br8 | -68.438 | +0.14 | +6.40 | +8.99 |
| Br9 | -68.285 | -0.01 | +5.49 | +7.72 |
| Br10 | -68.470 | +0.17 | +5.38 | +7.71 |
| Br11 | -68.498 | +0.20 | +5.83 | +7.69 |
| Br12 | -68.305 | +0.01 | +5.95 | +8.29 |
| Br13 | -68.177 | -0.12 | +5.83 | +8.46 |
| Br14 | -68.249 | -0.05 | +5.84 | +8.57 |
| Br15 | -68.644 | +0.35 | +5.47 | +7.88 |
| Br16 | -68.478 | +0.18 | +5.91 | +7.83 |
| Br17 | -68.718 | +0.42 | +6.16 | +9.09 |
| Br18 | -68.116 | -0.18 | +5.90 | +7.33 |
| Br19 | -68.183 | -0.11 | +6.61 | +7.62 |
| Br20 | -67.522 | -0.77 | +6.02 | +7.65 |
| Br21 | -67.464 | -0.83 | +5.84 | +7.45 |
| Br22 | -68.255 | -0.04 | +5.13 | +6.06 |
| Br23 | -68.213 | -0.08 | +5.74 | +7.91 |
| Br24 | -68.392 | +0.10 | +5.50 | +8.88 |
| Br25 | -68.253 | -0.04 | +5.44 | +7.65 |
| Br26 | -68.508 | +0.21 | +5.43 | +7.85 |
| Br27 | -68.479 | +0.18 | +5.89 | +7.79 |
| Br28 | -68.312 | +0.02 | +5.33 | +8.22 |
| Br29 | -68.265 | -0.03 | +5.27 | +7.77 |
| Br30 | -68.225 | -0.07 | +5.40 | +7.84 |
| Br31 | -68.521 | +0.23 | +6.25 | +7.95 |
| Br32 | -68.516 | +0.22 | +5.93 | +7.92 |
| O1 | -121.924 | +0.01 | +11.88 | +18.97 |
| O2 | -121.907 | -0.01 | +11.49 | +18.60 |
| O3 | -121.916 | 0.00 | +11.82 | +18.90 |
| O4 | -121.916 | 0.00 | +11.56 | +18.68 |

The Madelung potentials are Ewald sums over point charges at the other nuclei. A higher one binds electrons more tightly, but it leaves out the atom's own charge and the shapes of its neighbours, so it need not follow small shifts. Their energy, E = ½ Σ qV, is -3.44 eV per atom with the Bader charges and -7.17 with the nominal ones.

### Means over the orderings

The weights are scaled to add to one: 0.771 and 0.229. The spread is the weighted standard deviation.

| Element | Bader charge (e) | Spread between orderings (e) | Volume (Å³) |
| --- | --- | --- | --- |
| K | +0.845 | 0.001 | 22.12 |
| Ca | +1.553 | 0.001 | 13.95 |
| Pb | +1.230 | 0.002 | 27.00 |
| Br | -0.739 | 0.000 | 41.32 |
| O | -1.238 | 0.002 | 15.33 |

| Pair | Distance (Å) | Least density (e/Å³) | Orderings that have it |
| --- | --- | --- | --- |
| Pb–O | 2.247 | 0.527 | F1-1 (P1) and F1-40 (P1) |
| Ca–O | 2.223 | 0.381 | F1-1 (P1) |
| Pb–Br | 3.085 | 0.192 | F1-1 (P1) and F1-40 (P1) |
| Ca–Br | 2.931 | 0.156 | F1-1 (P1) and F1-40 (P1) |
| K–O | 2.853 | 0.091 | F1-1 (P1) and F1-40 (P1) |
| K–Br | 3.360 | 0.066 | F1-1 (P1) and F1-40 (P1) |
| K–Ca | 4.236 | 0.021 | F1-1 (P1) and F1-40 (P1) |
| K–Pb | 4.199 | 0.021 | F1-1 (P1) and F1-40 (P1) |
| K–K | 4.289 | 0.012 | F1-1 (P1) and F1-40 (P1) |

## Elastic constants of K16CaPb11Br32O4, polymorph F1

The elastic tensor says how hard the crystal is to deform in each way, and so whether it is mechanically stable, how stiff a polycrystal or a film of it would be, and how fast sound travels in it. It is found here by straining the cell a little, relaxing the atoms and reading the stress.

This polymorph has several orderings, and the values are for one of them: F1-1, 64 atoms in P1, standing for 77% of the weight at 300 K.

### The set-up

The calculations are in VASP, with the projector augmented-wave method, plane waves up to 600 eV and r²SCAN+rVV10. The cell has 64 atoms, and its k-mesh is 2×2×1, centred on Γ. There is no spin polarisation or spin–orbit coupling. Every distorted cell keeps that mesh and the same Fourier grids, of which the finer is 180×180×250, so that the errors of the grids cancel between cells. VASP calculates one fixed geometry at a time, which is called a point, and a quasi-Newton optimiser outside it moves the atoms between points, with a first guess at the curvatures that it corrects as it goes. The first point of a run starts from rough orbitals in PBE.

These settings move the minimum a little, so the cell was relaxed again, from where an earlier relaxation had ended, and then the atoms alone. The points' volumes were 2055.08, 2096.45, 2054.31, 2054.31, 2054.31, 2054.31, 2054.31, 2054.31, 2054.31, 2054.31, 2054.31, 2054.31 and 2054.31 Å³. The second is a deliberate change, which tests the stress against the energy. A soft crystal's stress depends strongly on where its atoms sit, so the limit on forces is 3 meV/Å, or 6 after eight points. VASP's input for the last of these points was:

```
ENCUT = 600
PREC = Normal
LASPH = True
GGA_COMPAT = False
LMAXMIX = 6
LREAL = False
ISIF = 2
ALGO = Normal
EDIFF = 3.2e-06
NELM = 100
NELMIN = 14
NBANDS = 347
ISMEAR = 0
SIGMA = 0.03
NGXF = 180
NGYF = 180
NGZF = 250
NGX = 80
NGY = 80
NGZ = 108
AMIX = 0.4
AMIX_MAG = 0.6
BMIX_MAG = 0.3
AMIN = 0.1
METAGGA = R2SCAN
LUSE_VDW = True
IVDW_NL = 2
BPARAM = 11.95
CPARAM = 0.0093
```

The run was last resumed at point 10, which starts the electrons afresh. There they settled in these cycles, whose columns are the step, the energy in eV, its change, the change of the band energy, the number of evaluations, and the residuals of the orbitals and of the density:

```
DAV:   1    -0.129711895644E+04   -0.12971E+04   -0.10071E+01  3272   0.131E+01    0.321E+00
DAV:   2    -0.129700426563E+04    0.11469E+00   -0.16775E+00  4256   0.702E+00    0.254E+00
DAV:   3    -0.129699665653E+04    0.76091E-02   -0.30105E-01  4848   0.183E+00    0.151E+00
DAV:   4    -0.129698623471E+04    0.10422E-01   -0.58827E-02  4368   0.978E-01    0.698E-01
DAV:   5    -0.129698372625E+04    0.25085E-02   -0.36598E-02  4480   0.536E-01    0.255E-01
DAV:   6    -0.129698360729E+04    0.11896E-03   -0.13239E-02  4768   0.415E-01    0.210E-01
DAV:   7    -0.129698317377E+04    0.43353E-03   -0.30979E-03  4336   0.182E-01    0.126E-01
DAV:   8    -0.129698289608E+04    0.27768E-03   -0.13296E-03  4888   0.116E-01    0.448E-02
DAV:   9    -0.129698286989E+04    0.26196E-04   -0.29552E-04  4368   0.523E-02    0.308E-02
DAV:  10    -0.129698284561E+04    0.24276E-04   -0.69443E-05  3824   0.332E-02    0.119E-02
DAV:  11    -0.129698284581E+04   -0.19591E-06   -0.74576E-05  3968   0.188E-02    0.108E-02
DAV:  12    -0.129698284560E+04    0.20651E-06   -0.54499E-06  2256   0.992E-03    0.603E-03
DAV:  13    -0.129698284590E+04   -0.30494E-06   -0.29017E-06  1888   0.939E-03    0.300E-03
DAV:  14    -0.129698284674E+04   -0.83438E-06   -0.18443E-06  1824   0.713E-03
```

For each point the next listing has VASP's last cycle, its energy in eV and its stress, and then the largest force. The stress is in kbar, in the order xx, yy, zz, xy, yz, zx, and is positive in compression. Below, stresses are multiplied by −0.1, to be in GPa and positive in tension, and are put in the order xx, yy, zz, yz, xz, xy.

```
point 1
DAV:  12    -0.129698128731E+04   -0.86011E-06   -0.11759E-05  2912   0.108E-02
   1 F= -.12969813E+04 E0= -.12969813E+04  d E =-.179472E-85
  in kB      -0.35463    -0.33972    -0.16576    -0.04270     0.02629    -0.01243
  largest force 22.8 meV/Å
point 2
DAV:  13    -0.129694005726E+04   -0.29224E-05   -0.71411E-06  2160   0.127E-02
   1 F= -.12969401E+04 E0= -.12969401E+04  d E =-.269884E-64
  in kB      -3.46797    -3.47917    -3.35815    -0.03866    -0.00627    -0.00443
  largest force 19.5 meV/Å
point 3
DAV:  13    -0.129698272141E+04   -0.35049E-06   -0.35512E-06  1880   0.106E-02
   1 F= -.12969827E+04 E0= -.12969827E+04  d E =-.127532E-52
  in kB      -0.22657    -0.24099    -0.25082    -0.00796     0.00208     0.00571
  largest force 10.7 meV/Å
point 4
DAV:   5    -0.129698272506E+04    0.10951E-06   -0.10492E-06  1672   0.487E-03
   1 F= -.12969827E+04 E0= -.12969827E+04  d E =-.427038E-49
  in kB      -0.23464    -0.25472    -0.25877    -0.00708     0.00775     0.00863
  largest force 10.1 meV/Å
point 5
DAV:   7    -0.129698285634E+04   -0.13067E-05   -0.17791E-05  3280   0.143E-02
   1 F= -.12969829E+04 E0= -.12969829E+04  d E =-.104502E-45
  in kB      -0.33982    -0.31077    -0.33406     0.00369     0.03112    -0.02650
  largest force 21.3 meV/Å
point 6
DAV:  12    -0.129697354578E+04    0.11599E-05   -0.27741E-05  3272   0.149E-02
   1 F= -.12969735E+04 E0= -.12969735E+04  d E =-.193134E-45
  in kB      -0.73538    -0.45128    -0.56484     0.05313     0.16290    -0.25033
  largest force 118.5 meV/Å
point 7
DAV:  13    -0.129698239366E+04    0.83304E-06   -0.22500E-06  1776   0.719E-03
   1 F= -.12969824E+04 E0= -.12969824E+04  d E =-.372699E-41
  in kB      -0.39004    -0.30522    -0.32501    -0.00269     0.06333    -0.09136
  largest force 15.4 meV/Å
point 8
DAV:  14    -0.129698279234E+04   -0.12873E-06   -0.73942E-07  1616   0.407E-03
   1 F= -.12969828E+04 E0= -.12969828E+04  d E =-.469967E-40
  in kB      -0.33252    -0.28923    -0.31078     0.00691     0.03521    -0.04920
  largest force 11.1 meV/Å
point 9
DAV:  14    -0.129698284690E+04   -0.85274E-08   -0.56351E-08  1536   0.129E-03
   1 F= -.12969828E+04 E0= -.12969828E+04  d E =-.381969E-39
  in kB      -0.32619    -0.29009    -0.30415     0.00205     0.03298    -0.04405
  largest force 6.5 meV/Å
point 10
DAV:  14    -0.129698284674E+04   -0.83438E-06   -0.18443E-06  1824   0.713E-03
   1 F= -.12969828E+04 E0= -.12969828E+04  d E =-.299381E-67
  in kB      -0.32348    -0.28795    -0.30168     0.00347     0.03288    -0.04324
  largest force 6.9 meV/Å
point 11
DAV:  14    -0.129698288675E+04   -0.69049E-08   -0.25808E-07  1632   0.320E-03
   1 F= -.12969829E+04 E0= -.12969829E+04  d E =-.824846E-49
  in kB      -0.29657    -0.28510    -0.27321    -0.01591     0.02207    -0.02036
  largest force 3.1 meV/Å
point 12
DAV:  14    -0.129698290376E+04   -0.13002E-07   -0.55493E-08  1536   0.119E-03
   1 F= -.12969829E+04 E0= -.12969829E+04  d E =-.486197E-44
  in kB      -0.30158    -0.28790    -0.28012    -0.01312     0.02785    -0.02267
  largest force 1.7 meV/Å
point 13
DAV:  14    -0.129698290378E+04    0.68394E-09   -0.31076E-09  1536   0.294E-04
   1 F= -.12969829E+04 E0= -.12969829E+04  d E =-.209994E-42
  in kB      -0.30148    -0.28793    -0.28034    -0.01303     0.02806    -0.02256
  largest force 1.6 meV/Å
```

The last point's cell, and its atoms' positions in Å and forces in eV/Å, follow. The atoms are in the order 4 O, 16 K, 1 Ca, 32 Br and 11 Pb.

```
  volume of cell :     2054.31
      direct lattice vectors                 reciprocal lattice vectors
    11.715229100 -0.005313700 -0.000256700     0.085378099  0.040742761  0.029180410
    -5.169843200 10.833673800 -0.000082400     0.000042473  0.092325266  0.027221791
    -3.256071000 -4.771958200 16.189625400     0.000001354  0.000001116  0.061768553

 POSITION                                       TOTAL-FORCE (eV/Angst)
 -----------------------------------------------------------------------------------
     -0.10515      1.66003     15.62226        -0.000126      0.000160     -0.000164
      1.28901      1.80710      9.21326        -0.000672     -0.000402     -0.000177
      1.65508      4.07421      7.67217         0.000063      0.000132     -0.000046
      3.05860      4.29010      1.23442        -0.000375     -0.000480     -0.000160
      5.07131     -1.76097      9.98444         0.000662     -0.000204      0.000309
      4.05766      4.47713     11.93259        -0.000198      0.000423      0.000378
     -0.92860      0.57855      2.12948        -0.000457      0.000363     -0.000620
      6.67357      2.79791      5.94528         0.000747     -0.000103      0.000052
      2.08213      8.98100      5.23141         0.000481      0.000228      0.000314
     -2.25949      8.78541      0.32671        -0.000635     -0.000028     -0.000590
     -3.03706     -2.00758     15.37590        -0.001411     -0.000762     -0.000231
     -4.36067      2.46864     10.30697        -0.000003     -0.000244     -0.000071
      6.62128      0.55608      1.79367         0.000670      0.000311     -0.000097
     -0.15881      4.49363      5.52086        -0.000219     -0.000162     -0.000269
      5.74325      6.86542      3.76391         0.000149     -0.000164      0.000043
      9.13975     -1.91918     10.13912        -0.000602      0.000161      0.000581
      5.08781      0.42232     14.00958         0.000392     -0.000469      0.000295
      0.43474      6.85245     13.40214         0.000570      0.000638      0.000552
     -3.82906      6.40309      8.43709        -0.000026     -0.000121     -0.000400
     -2.72165      4.93800      2.11409         0.000004     -0.000589     -0.000424
      1.17898      3.47552     15.66346         0.000732      0.000804      0.000242
      1.93352      6.36078     10.50730         0.000003      0.000273      0.000379
     -3.31522      5.93672      5.20718        -0.000292     -0.000196     -0.000056
      8.92786      0.96509      4.66846         0.000184      0.000312     -0.000245
      3.68570      1.11564      0.34522        -0.000100     -0.000089      0.000145
     -0.50716      7.68700      3.18153        -0.000328     -0.000596      0.000169
     -3.79297      1.13087     15.78671        -0.000343     -0.000759     -0.000356
      7.33317     -0.03662      8.08321         0.000208     -0.000084      0.000131
     -5.58697      6.92268     11.14898        -0.000521      0.000185      0.000118
     -1.47640      4.78386     15.15714         0.000411      0.000429      0.000021
      2.92472      5.45503      4.60602        -0.000185      0.000248     -0.000082
      6.01687      3.61939      2.84779         0.000353     -0.000024     -0.000182
     -0.67162     -0.97257     13.55461        -0.000309     -0.000224     -0.000158
      4.82044      0.33391      4.72757         0.000142     -0.000069     -0.000391
      3.11565     -1.97582     12.84426         0.000738     -0.000208      0.000452
      0.14081      3.51457      2.47731        -0.000651     -0.000390     -0.000536
      5.24054      4.34111      8.41730        -0.000063      0.000040      0.000232
      3.67419      8.79883      2.21112         0.000108      0.000415     -0.000199
     -4.97638      3.58731     13.33456        -0.000239     -0.000081      0.000037
      7.21798     -1.23401     12.50701         0.000046     -0.000492      0.000149
      3.08211      5.59514     15.09771        -0.000277      0.000547     -0.000060
      5.17497      8.39371      6.76706        -0.000354      0.000079     -0.000131
     -2.29114      3.43018      7.73633        -0.000173     -0.000214     -0.000169
      8.77886      2.38072      0.11028         0.000632     -0.000089     -0.000400
     -3.95456      9.30012      2.98282        -0.000558      0.000085     -0.000316
     -0.01069      7.29812      7.17000        -0.000048      0.000062      0.000395
      1.20698      2.95293     12.75955         0.000184      0.000664     -0.000058
      4.29713      1.32787     10.87625         0.000359     -0.000241      0.000008
      0.93772      1.26344      5.55206        -0.000107      0.000232     -0.000316
     -2.11044      5.33038     11.25388         0.000012     -0.000386      0.000321
      2.18503     -1.32212      8.46964         0.000055     -0.000412      0.000391
     -1.52883      1.03783     10.56617        -0.000559     -0.000528      0.000085
      6.74348      6.66556      0.28739         0.000103      0.000206     -0.000201
      3.13734      2.78887      2.82879         0.000314      0.000196      0.000173
      1.18491     -0.32718     15.74357         0.000698      0.000219      0.000127
      2.75259      5.94782      7.61770        -0.000056      0.000033     -0.000015
      1.89885      6.16113      1.43456         0.000199      0.000281      0.000783
     -2.17423      8.83855      5.19778        -0.000206      0.000334      0.000170
     -1.52960      1.88185     13.84429         0.000169     -0.000051     -0.000053
      1.46124      0.31418     10.81937         0.000121      0.000183     -0.000012
      2.80839      2.09972      7.66300         0.000113      0.000157     -0.000079
      0.25314      3.75269      9.46582         0.000086      0.000280      0.000241
     -3.74308      6.41721     13.26368        -0.000022      0.000220     -0.000042
     -1.46075      0.52224      7.22305         0.000409     -0.000039      0.000015
 -----------------------------------------------------------------------------------
    total drift:                               -0.000145      0.000426     -0.004355
```

This is the unstrained structure of polymorph F1. Reduced by its symmetry, with the conventional cell in Å and degrees and one atom of each site, it is:

```
P1; a 11.715, b 12.004, c 17.189, α 99.7, β 100.9, γ 115.5
K 0.653 0.109 0.617
K 0.877 0.738 0.737
K 0.006 0.111 0.132
K 0.857 0.420 0.367
K 0.696 0.972 0.323
K 0.175 0.820 0.020
K 0.108 0.233 0.950
K 0.029 0.508 0.637
K 0.640 0.100 0.111
K 0.331 0.565 0.341
K 0.880 0.737 0.233
K 0.998 0.099 0.626
K 0.860 0.421 0.865
K 0.707 0.998 0.828
K 0.180 0.821 0.521
K 0.031 0.513 0.131
Ca 0.699 0.747 0.968
Pb 0.464 0.335 0.175
Pb 0.547 0.398 0.972
Pb 0.700 0.757 0.471
Pb 0.455 0.608 0.089
Pb 0.326 0.957 0.321
Pb 0.350 0.551 0.855
Pb 0.453 0.324 0.668
Pb 0.549 0.403 0.473
Pb 0.451 0.604 0.585
Pb 0.329 0.953 0.819
Pb 0.107 0.245 0.446
Br 0.731 0.873 0.649
Br 0.111 0.690 0.322
Br 0.938 0.217 0.288
Br 0.370 0.113 0.021
Br 0.363 0.796 0.197
Br 0.183 0.534 0.975
Br 0.860 0.217 0.499
Br 0.130 0.942 0.689
Br 0.511 0.854 0.936
Br 0.606 0.629 0.285
Br 0.744 0.412 0.176
Br 0.299 0.279 0.837
Br 0.563 0.160 0.292
Br 0.560 0.167 0.793
Br 0.228 0.392 0.153
Br 0.870 0.630 0.520
Br 0.737 0.873 0.137
Br 0.110 0.694 0.824
Br 0.931 0.227 0.773
Br 0.932 0.928 0.933
Br 0.981 0.959 0.418
Br 0.170 0.527 0.478
Br 0.850 0.223 0.007
Br 0.128 0.940 0.184
Br 0.506 0.869 0.443
Br 0.596 0.620 0.788
Br 0.738 0.419 0.672
Br 0.294 0.268 0.343
Br 0.365 0.798 0.695
Br 0.380 0.109 0.523
Br 0.220 0.383 0.653
Br 0.856 0.624 0.018
O 0.515 0.579 0.965
O 0.453 0.418 0.569
O 0.531 0.585 0.474
O 0.472 0.430 0.076
K has 6 to 8 Br/O at 2.85–3.77 Å; Ca has 6 Br/O at 2.22–3.00 Å; Pb has 3 to 6 Br/O at 2.17–3.39 Å.
```

Tensors and directions refer to the frame that has x along a and y in the plane of a and b. In it the conventional cell's vectors, in Å, are:

```
a = 11.7152 -0.0053 -0.0003
b = -5.1698 10.8337 -0.0001
c = -3.2561 -4.7720 16.1896
```

### The strained cells

Hooke's law in Voigt's notation is σ = C ε, where the indices 1 to 6 stand for xx, yy, zz, yz, xz and xy, and a shear is the engineering strain, twice the tensor's entry. The symmetry of this cell leaves 21 independent constants. Each strain gives six stresses, and 6 strains fix them all. Each is taken with both signs, and half the difference of the two stresses is used, which cancels the stress at rest and the term of second order. In each run the first point has the atoms carried along by the strain, and the later ones relax them at a fixed cell. The last geometry is calculated again, from its own orbitals, since the stress settles later than the energy. The forces' change between such repeats is their noise, and can take them a little over the limit.

Strain 1 is ε₁ = 1%.

```
point 1
DAV:  13    -0.129695303274E+04    0.11201E-05   -0.11199E-05  2632   0.158E-02
   1 F= -.12969530E+04 E0= -.12969530E+04  d E =-.709436E-73
  in kB      -4.97568    -2.25415    -2.26316     0.08374     0.04806     0.10851
  largest force 161.6 meV/Å
point 2
DAV:   9    -0.129696740352E+04    0.96353E-06   -0.27392E-05  3672   0.152E-02
   1 F= -.12969674E+04 E0= -.12969674E+04  d E =-.510564E-58
  in kB      -2.64337    -1.35835    -1.35800    -0.04475    -0.03656    -0.06131
  largest force 8.4 meV/Å
point 3
DAV:   7    -0.129696758559E+04   -0.44582E-06   -0.26612E-06  1896   0.819E-03
   1 F= -.12969676E+04 E0= -.12969676E+04  d E =-.380786E-51
  in kB      -2.76595    -1.37951    -1.38902    -0.00621    -0.02889    -0.03121
  largest force 4.2 meV/Å
point 4
DAV:   9    -0.129696716104E+04   -0.12593E-05   -0.15566E-05  3104   0.107E-02
   1 F= -.12969672E+04 E0= -.12969672E+04  d E =-.546957E-45
  in kB      -2.80576    -1.37270    -1.41491     0.04767    -0.02264     0.01122
  largest force 10.1 meV/Å
point 5
DAV:  14    -0.129696760179E+04   -0.15643E-08   -0.25300E-07  1624   0.310E-03
   1 F= -.12969676E+04 E0= -.12969676E+04  d E =-.128085E-38
  in kB      -2.74598    -1.35939    -1.38996     0.00704    -0.02733    -0.02078
  largest force 2.9 meV/Å
point 6
DAV:  14    -0.129696763976E+04   -0.14392E-07   -0.11793E-07  1536   0.157E-03
   1 F= -.12969676E+04 E0= -.12969676E+04  d E =-.531266E-38
  in kB      -2.72820    -1.35206    -1.39045     0.00237    -0.03091    -0.03029
  largest force 2.2 meV/Å
point 7
DAV:  14    -0.129696763980E+04   -0.60463E-08   -0.57855E-09  1536   0.445E-04
   1 F= -.12969676E+04 E0= -.12969676E+04  d E =-.193649E-37
  in kB      -2.72862    -1.35219    -1.39002     0.00252    -0.03079    -0.03031
  largest force 2.4 meV/Å
```

The last point's cell, positions and forces are:

```
  volume of cell :     2074.85
      direct lattice vectors                 reciprocal lattice vectors
    11.832381400 -0.005313700 -0.000256700     0.084532771  0.040742761  0.029180410
    -5.221541600 10.833673800 -0.000082400     0.000042052  0.092325266  0.027221791
    -3.288631700 -4.771958200 16.189625400     0.000001341  0.000001116  0.061768553

 POSITION                                       TOTAL-FORCE (eV/Angst)
 -----------------------------------------------------------------------------------
     -0.10580      1.66696     15.61912         0.000420      0.000136      0.000736
      1.32796      1.82531      9.23565         0.000507      0.000091      0.000350
      1.66118      4.07708      7.66687         0.000233      0.000799     -0.000102
      3.11120      4.31112      1.24724        -0.000445     -0.001190      0.000130
      5.12068     -1.76049      9.97508        -0.000174      0.000075     -0.000063
      4.09551      4.47048     11.93086         0.000362      0.000254     -0.000154
     -0.92442      0.57585      2.14475         0.000756     -0.000208      0.001047
      6.74143      2.78361      5.95731        -0.000124      0.000476     -0.000019
      2.09918      8.98369      5.22128        -0.000101      0.000020      0.000158
     -2.29423      8.79024      0.33165        -0.000463      0.000033      0.000191
     -3.09245     -1.99988     15.35240        -0.000191      0.000522      0.000442
     -4.39531      2.43969     10.32490         0.000016      0.000480     -0.000214
      6.70367      0.57277      1.78520        -0.000530     -0.000328      0.000187
     -0.15698      4.49649      5.51390         0.000214      0.000021      0.000306
      5.80103      6.86642      3.77820         0.000479      0.000100      0.000449
      9.22937     -1.93176     10.14815         0.000153      0.000059      0.000690
      5.14395      0.41033     14.01994        -0.000327      0.000757     -0.000258
      0.43518      6.85728     13.40140        -0.000231      0.000300     -0.000329
     -3.90622      6.40128      8.44014        -0.000317      0.000427      0.000056
     -2.73723      4.93454      2.12267        -0.000031     -0.000100      0.000083
      1.19130      3.47599     15.66126         0.000025     -0.000430      0.000288
      1.94734      6.35014     10.51201         0.000016     -0.000091      0.000178
     -3.34964      5.94528      5.21184        -0.000246      0.000470      0.000271
      9.00258      0.97079      4.65331         0.000399     -0.000040      0.000167
      3.74971      1.12066      0.35542        -0.000163      0.000680      0.000063
     -0.52496      7.66693      3.17341        -0.000541     -0.000297      0.000205
     -3.80423      1.14492     15.77479         0.000368     -0.000034     -0.000031
      7.41457     -0.03995      8.08348         0.000419     -0.000148     -0.000132
     -5.64387      6.92089     11.16357         0.000148      0.000062      0.000341
     -1.47187      4.78874     15.15043         0.000025      0.000060     -0.000066
      2.94803      5.47027      4.60525        -0.000210      0.000203     -0.000007
      6.07194      3.62504      2.85931         0.000032      0.000418      0.000312
     -0.68819     -0.97098     13.56420         0.000124      0.000060      0.000310
      4.87076      0.32722      4.72122        -0.000037     -0.000059     -0.000070
      3.14829     -1.98761     12.85033        -0.000024     -0.000256     -0.000192
      0.16892      3.51611      2.45961         0.000862      0.000014     -0.000280
      5.26970      4.33044      8.41558         0.000050     -0.000208      0.000049
      3.72131      8.79621      2.20996        -0.000127      0.000095      0.000064
     -5.04344      3.59470     13.33865        -0.000153      0.000185     -0.000009
      7.27789     -1.22506     12.49061         0.000424     -0.000027     -0.000508
      3.09202      5.60001     15.09901        -0.000098      0.000207     -0.000176
      5.20373      8.39005      6.78286         0.000060      0.000030     -0.000089
     -2.31311      3.43286      7.73171         0.000217      0.000122      0.000094
      8.88403      2.38780      0.11617         0.000265      0.000860     -0.000099
     -3.98740      9.29320      2.99410         0.000163     -0.000014      0.000065
      0.00980      7.30372      7.15870         0.000229      0.000031      0.000236
      1.21387      2.95698     12.75598        -0.000476      0.000205     -0.000049
      4.33600      1.31732     10.88789        -0.000336     -0.000184      0.000134
      0.91934      1.26577      5.56579         0.000150     -0.000325      0.000568
     -2.15539      5.30794     11.24203        -0.000232     -0.000261      0.000300
      2.21901     -1.32668      8.47288        -0.000001     -0.000250      0.000204
     -1.51912      1.02231     10.54216         0.000294     -0.000349     -0.000048
      6.79856      6.66311      0.27852         0.000069     -0.000021     -0.000020
      3.18475      2.80131      2.83053        -0.000874     -0.000636     -0.001204
      1.18602     -0.31936     15.74001        -0.001769     -0.000786      0.000097
      2.76912      5.94513      7.61689        -0.000299     -0.000956      0.000144
      1.92642      6.16841      1.43171         0.000348     -0.001171     -0.000895
     -2.17942      8.82850      5.19249         0.001312     -0.000349     -0.000080
     -1.52633      1.88870     13.84258         0.001574      0.000144      0.000780
      1.49057      0.31579     10.82209        -0.000268     -0.000241     -0.001685
      2.81696      2.10471      7.65574        -0.001987     -0.000149     -0.001280
      0.25783      3.75421      9.46096         0.000391     -0.000060     -0.001100
     -3.77310      6.40410     13.25742         0.000626      0.000200     -0.000593
     -1.50626      0.52593      7.21373        -0.000956      0.000571      0.000056
 -----------------------------------------------------------------------------------
    total drift:                               -0.000302     -0.000975      0.000423
```

Strain 1 reversed is ε₁ = −1%.

```
point 1
DAV:  12    -0.129695104239E+04    0.43370E-06   -0.75816E-06  2576   0.110E-02
   1 F= -.12969510E+04 E0= -.12969510E+04  d E =-.412562E-68
  in kB       4.68081     1.79579     1.81811    -0.10971    -0.00644    -0.14346
  largest force 164.9 meV/Å
point 2
DAV:   9    -0.129696576386E+04    0.19962E-05   -0.11074E-05  2720   0.179E-02
   1 F= -.12969658E+04 E0= -.12969658E+04  d E =-.180628E-52
  in kB       2.24218     0.86862     0.87999     0.00193     0.09093     0.01656
  largest force 13.4 meV/Å
point 3
DAV:   7    -0.129696600548E+04   -0.13616E-05   -0.10523E-05  2608   0.119E-02
   1 F= -.12969660E+04 E0= -.12969660E+04  d E =-.182394E-49
  in kB       2.31424     0.83016     0.87601    -0.04330     0.07673     0.00158
  largest force 4.5 meV/Å
point 4
DAV:  10    -0.129696533619E+04    0.58126E-06   -0.50034E-06  2096   0.927E-03
   1 F= -.12969653E+04 E0= -.12969653E+04  d E =-.239805E-46
  in kB       2.41481     0.83779     0.92175    -0.08620     0.09411    -0.00247
  largest force 21.0 meV/Å
point 5
DAV:  14    -0.129696600413E+04   -0.46392E-07   -0.43313E-07  1616   0.342E-03
   1 F= -.12969660E+04 E0= -.12969660E+04  d E =-.261526E-45
  in kB       2.36189     0.86081     0.91171    -0.04780     0.08706     0.00131
  largest force 7.9 meV/Å
point 6
DAV:  14    -0.129696606050E+04   -0.14297E-07   -0.17093E-07  1536   0.193E-03
   1 F= -.12969661E+04 E0= -.12969661E+04  d E =-.822205E-44
  in kB       2.34393     0.85309     0.90901    -0.03997     0.09294    -0.00911
  largest force 3.3 meV/Å
point 7
DAV:  14    -0.129696609517E+04   -0.81491E-09   -0.54297E-08  1536   0.135E-03
   1 F= -.12969661E+04 E0= -.12969661E+04  d E =-.238417E-42
  in kB       2.31145     0.84852     0.90113    -0.04206     0.09503    -0.01033
  largest force 1.0 meV/Å
point 8
DAV:  14    -0.129696609516E+04    0.13388E-08   -0.36687E-09  1488   0.424E-04
   1 F= -.12969661E+04 E0= -.12969661E+04  d E =-.527359E-42
  in kB       2.31145     0.84844     0.90099    -0.04193     0.09502    -0.01032
  largest force 1.1 meV/Å
```

The last point's cell, positions and forces are:

```
  volume of cell :     2033.76
      direct lattice vectors                 reciprocal lattice vectors
    11.598076800 -0.005313700 -0.000256700     0.086240504  0.040742762  0.029180410
    -5.118144800 10.833673800 -0.000082400     0.000042902  0.092325266  0.027221791
    -3.223510300 -4.771958200 16.189625400     0.000001368  0.000001116  0.061768553

 POSITION                                       TOTAL-FORCE (eV/Angst)
 -----------------------------------------------------------------------------------
     -0.10404      1.65331     15.62591         0.000195     -0.000078     -0.000150
      1.25225      1.78881      9.19076        -0.000846     -0.000156     -0.000699
      1.64973      4.07172      7.67803        -0.000029     -0.000301      0.000161
      3.00511      4.26680      1.21873        -0.000246      0.000134     -0.000404
      5.02497     -1.75867      9.99156        -0.000159      0.000131      0.000400
      4.01776      4.48537     11.93348         0.000211     -0.000340     -0.000324
     -0.93683      0.58277      2.11033         0.000466      0.000240      0.000158
      6.60531      2.81155      5.93385        -0.000199     -0.000764     -0.000104
      2.06682      8.97984      5.24221        -0.000272      0.000082      0.000071
     -2.22487      8.78097      0.32398         0.000791      0.000038     -0.000071
     -2.98213     -2.01397     15.39942         0.000672     -0.000081     -0.000035
     -4.32230      2.49838     10.29467        -0.000148      0.000286     -0.000120
      6.54294      0.54322      1.80005        -0.000132      0.000206      0.000113
     -0.16064      4.49192      5.52684        -0.000027     -0.000535      0.000230
      5.68496      6.86641      3.74838        -0.000117      0.000106     -0.000358
      9.04905     -1.90631     10.12934        -0.000143     -0.000232     -0.000671
      5.02906      0.43115     14.00083         0.000194     -0.000278     -0.000504
      0.43733      6.84880     13.40352        -0.000514     -0.000153      0.000160
     -3.75186      6.40497      8.43497         0.000251     -0.000387      0.000154
     -2.70463      4.94280      2.10861        -0.000010      0.000644     -0.000177
      1.16654      3.47591     15.66577        -0.000144     -0.000027     -0.000194
      1.91721      6.37304     10.50215         0.000115      0.000085     -0.000238
     -3.28536      5.92791      5.20496         0.000065     -0.000226     -0.000098
      8.85334      0.96167      4.68224         0.000195     -0.000140      0.000332
      3.62608      1.10926      0.33569         0.000150     -0.000092      0.000148
     -0.49534      7.69803      3.19112         0.000084      0.000325     -0.000030
     -3.77898      1.11682     15.79799        -0.000055      0.000106     -0.000056
      7.25098     -0.03055      8.08316         0.000189      0.000126      0.000175
     -5.53114      6.92561     11.13539         0.000223     -0.000107      0.000103
     -1.47932      4.78071     15.16307        -0.000046     -0.000026      0.000179
      2.90274      5.43870      4.60701        -0.000222      0.000095     -0.000010
      5.96178      3.61440      2.83596        -0.000281     -0.000011     -0.000048
     -0.65443     -0.97444     13.54624         0.000048     -0.000085     -0.000144
      4.77185      0.33662      4.72975         0.000114      0.000191     -0.000052
      3.08486     -1.97033     12.83396         0.000065      0.000403     -0.000070
      0.11341      3.51101      2.49536        -0.000185     -0.000251      0.000312
      5.20990      4.35380      8.41878         0.000083     -0.000156     -0.000416
      3.62580      8.80226      2.21197         0.000076      0.000073     -0.000070
     -4.91632      3.57886     13.33429         0.000102     -0.000219     -0.000118
      7.15897     -1.24109     12.52375        -0.000399      0.000236      0.000156
      3.06991      5.59265     15.09648        -0.000096     -0.000107     -0.000009
      5.14452      8.39743      6.75021         0.000244      0.000107      0.000137
     -2.26788      3.42658      7.74033         0.000282     -0.000046     -0.000028
      8.67299      2.37921      0.10083        -0.000341     -0.000093      0.000077
     -3.92333      9.31142      2.97191         0.000164      0.000133     -0.000182
     -0.03181      7.29322      7.18054         0.000105      0.000189      0.000145
      1.20144      2.94872     12.76393         0.000058     -0.000091      0.000148
      4.25982      1.33855     10.86571         0.000037      0.000256     -0.000194
      0.95544      1.26337      5.53991         0.000139     -0.000008      0.000140
     -2.07328      5.33949     11.26646         0.000183     -0.000049      0.000024
      2.15202     -1.31805      8.46744         0.000274      0.000323      0.000096
     -1.53590      1.05035     10.58946        -0.000039      0.000298      0.000244
      6.68791      6.67003      0.29667         0.000009      0.000044     -0.000078
      3.09215      2.77525      2.82565         0.000044      0.000330      0.000565
      1.18480     -0.33433     15.74658         0.000081      0.000086      0.000581
      2.73590      5.95162      7.61787        -0.000011      0.000033      0.000442
      1.87220      6.15211      1.43812         0.000025      0.000122     -0.000268
     -2.17132      8.84800      5.20286        -0.000481      0.000139      0.000027
     -1.53221      1.87454     13.84619         0.000066      0.000001     -0.000071
      1.43517      0.31275     10.81723        -0.000363      0.000019      0.000019
      2.80100      2.09574      7.67019        -0.000277     -0.000298      0.000421
      0.25017      3.75009      9.47127        -0.000138     -0.000387     -0.000258
     -3.71460      6.42715     13.27015        -0.000342      0.000199      0.000120
     -1.41388      0.51970      7.23280         0.000264     -0.000063      0.000209
 -----------------------------------------------------------------------------------
    total drift:                                0.000376      0.000920     -0.000437
```

Strain 2 is ε₂ = 1%.

```
point 1
DAV:  12    -0.129695216680E+04    0.18239E-05   -0.24711E-05  3624   0.151E-02
   1 F= -.12969522E+04 E0= -.12969522E+04  d E =-.236975E-62
  in kB      -2.24661    -5.09606    -2.18821    -0.01759    -0.01053     0.10784
  largest force 172.7 meV/Å
point 2
DAV:   9    -0.129696742931E+04    0.27115E-05   -0.19437E-05  3208   0.217E-02
   1 F= -.12969674E+04 E0= -.12969674E+04  d E =-.110911E-51
  in kB      -1.37353    -2.60424    -1.62465    -0.08601    -0.12072    -0.03958
  largest force 16.4 meV/Å
point 3
DAV:   9    -0.129696762532E+04   -0.26675E-06   -0.26613E-06  1832   0.646E-03
   1 F= -.12969676E+04 E0= -.12969676E+04  d E =-.858838E-47
  in kB      -1.34496    -2.73103    -1.62661    -0.07230    -0.12480    -0.01007
  largest force 10.1 meV/Å
point 4
DAV:   7    -0.129696765398E+04   -0.44184E-06   -0.14384E-06  1808   0.677E-03
   1 F= -.12969677E+04 E0= -.12969677E+04  d E =-.589134E-44
  in kB      -1.36215    -2.72196    -1.63424    -0.06586    -0.12849    -0.02427
  largest force 4.0 meV/Å
point 5
DAV:  14    -0.129696757105E+04    0.33469E-09   -0.14688E-07  1544   0.197E-03
   1 F= -.12969676E+04 E0= -.12969676E+04  d E =-.235482E-40
  in kB      -1.35931    -2.69724    -1.63508    -0.06966    -0.13466    -0.04367
  largest force 5.0 meV/Å
point 6
DAV:  14    -0.129696766520E+04    0.53260E-08   -0.91694E-08  1536   0.150E-03
   1 F= -.12969677E+04 E0= -.12969677E+04  d E =-.197415E-38
  in kB      -1.35363    -2.69404    -1.62987    -0.06969    -0.13262    -0.03104
  largest force 2.5 meV/Å
point 7
DAV:  14    -0.129696770518E+04   -0.15825E-07   -0.12570E-07  1536   0.196E-03
   1 F= -.12969677E+04 E0= -.12969677E+04  d E =-.340800E-38
  in kB      -1.34448    -2.69089    -1.63323    -0.06755    -0.13284    -0.01915
  largest force 1.6 meV/Å
point 8
DAV:  14    -0.129696770519E+04   -0.22847E-08   -0.38391E-09  1536   0.349E-04
   1 F= -.12969677E+04 E0= -.12969677E+04  d E =-.523075E-38
  in kB      -1.34383    -2.69005    -1.63292    -0.06797    -0.13316    -0.01919
  largest force 1.5 meV/Å
```

The last point's cell, positions and forces are:

```
  volume of cell :     2074.85
      direct lattice vectors                 reciprocal lattice vectors
    11.715229100 -0.005366800 -0.000256700     0.085378098  0.040339368  0.029180410
    -5.169843200 10.942010500 -0.000082400     0.000042472  0.091411155  0.027221792
    -3.256071000 -4.819677800 16.189625400     0.000001354  0.000001105  0.061768553

 POSITION                                       TOTAL-FORCE (eV/Angst)
 -----------------------------------------------------------------------------------
     -0.09868      1.68397     15.62890         0.000073     -0.000131     -0.000271
      1.30952      1.83813      9.21869         0.000187      0.000978      0.000709
      1.65322      4.11336      7.67630        -0.000058      0.000201     -0.000190
      3.06051      4.34092      1.22449        -0.000049      0.000019     -0.000131
      5.06868     -1.78193      9.98278        -0.000414     -0.000124     -0.000291
      4.05927      4.50557     11.92866         0.000079      0.000353      0.000078
     -0.92274      0.58599      2.13906         0.000147      0.000099     -0.000478
      6.65941      2.80309      5.94848        -0.000172      0.000441     -0.000024
      2.07685      9.07951      5.23241         0.000113     -0.000362     -0.000279
     -2.26263      8.88643      0.33271        -0.000528     -0.000101     -0.000161
     -3.02922     -2.03264     15.37132        -0.000212     -0.000301      0.000067
     -4.35020      2.49755     10.30505         0.000290      0.000676     -0.000295
      6.62467      0.57577      1.78391         0.000156      0.000495     -0.000058
     -0.15633      4.54614      5.52347        -0.000231     -0.000424     -0.000393
      5.74172      6.93558      3.77515         0.000186     -0.000351      0.000045
      9.13868     -1.93565     10.13999         0.000250     -0.000567     -0.000187
      5.08870      0.39713     14.01226         0.000107     -0.000038      0.000670
      0.43298      6.92268     13.40918         0.000652     -0.000057      0.000159
     -3.84189      6.48153      8.44594        -0.000479     -0.000359     -0.000439
     -2.71979      4.98289      2.11143         0.000259      0.000268      0.000088
      1.18499      3.50637     15.67033         0.000543     -0.000037     -0.000234
      1.93343      6.41051     10.50651         0.000244     -0.000127     -0.000315
     -3.30802      6.01180      5.21424        -0.000078     -0.000016      0.000047
      8.90589      0.96338      4.66035         0.000344      0.000137     -0.000268
      3.67569      1.14139      0.34098        -0.000183      0.000399      0.000110
     -0.50883      7.76367      3.16914         0.000073     -0.000360      0.000332
     -3.78228      1.13459     15.78043         0.000095     -0.000337     -0.000114
      7.32114     -0.02185      8.08755        -0.000019     -0.000408     -0.000233
     -5.60978      6.98863     11.17670         0.000205     -0.000017     -0.000109
     -1.46197      4.82503     15.15163        -0.000240     -0.000483      0.000266
      2.92770      5.50194      4.60406        -0.000144      0.000232     -0.000205
      6.02232      3.65843      2.85114        -0.000062      0.000297      0.000102
     -0.67449     -0.94586     13.55269        -0.000498     -0.001254      0.000615
      4.80746      0.32501      4.70592         0.000038      0.000211      0.000206
      3.10346     -2.01395     12.83830        -0.000252      0.000323      0.000261
      0.14102      3.54686      2.47422        -0.000117     -0.000153     -0.000202
      5.24778      4.37691      8.42601        -0.000110      0.000011      0.000104
      3.67438      8.88152      2.21455         0.000445     -0.000145      0.000033
     -4.96436      3.63149     13.33735        -0.000274      0.000177     -0.000150
      7.20983     -1.28018     12.51024         0.000251      0.000189     -0.000276
      3.06947      5.64811     15.10936         0.000032      0.000337     -0.000125
      5.14134      8.49430      6.78464        -0.000056     -0.000342     -0.000813
     -2.28809      3.45260      7.72647        -0.000496     -0.000037     -0.000073
      8.78610      2.40827      0.11403         0.000114      0.000079     -0.000035
     -3.96676      9.38812      3.00147         0.000192     -0.000056     -0.000227
      0.00855      7.36960      7.16664        -0.000644     -0.000622      0.000095
      1.21749      2.96839     12.76343        -0.000071      0.001226     -0.000040
      4.31564      1.32727     10.88532         0.000197      0.000326      0.000358
      0.91933      1.30138      5.55531         0.000014     -0.000089      0.000288
     -2.11583      5.39226     11.23227         0.000293     -0.000085      0.000470
      2.17840     -1.32575      8.46616        -0.000803      0.000349      0.000430
     -1.52320      1.03865     10.55233         0.000085     -0.000341      0.000237
      6.75253      6.73584      0.28601        -0.000066     -0.000048     -0.000041
      3.14234      2.83471      2.81492        -0.000015     -0.000337      0.000188
      1.18593     -0.30636     15.73501         0.000252      0.000152      0.000056
      2.75523      5.98860      7.62300         0.000134      0.000317      0.000333
      1.90398      6.21539      1.43773        -0.000131      0.000153      0.000229
     -2.16271      8.91608      5.19163        -0.000053      0.000037      0.000093
     -1.51969      1.90634     13.84890        -0.000253      0.000509      0.000085
      1.47754      0.33068     10.81075         0.000558     -0.000616     -0.000426
      2.80352      2.13781      7.64857         0.000026     -0.000222      0.000130
      0.25702      3.77648      9.47002         0.000376     -0.000072      0.000228
     -3.73536      6.46673     13.25889        -0.000135     -0.000188     -0.000028
     -1.48409      0.53262      7.21747        -0.000169      0.000218     -0.000002
 -----------------------------------------------------------------------------------
    total drift:                               -0.002019      0.000039     -0.002512
```

Strain 2 reversed is ε₂ = −1%.

```
point 1
DAV:  12    -0.129694941191E+04    0.72753E-06   -0.59129E-06  2248   0.103E-02
   1 F= -.12969494E+04 E0= -.12969494E+04  d E =-.910803E-59
  in kB       1.79811     4.93319     1.74081     0.00952     0.08490    -0.15714
  largest force 188.2 meV/Å
point 2
DAV:  10    -0.129696544185E+04   -0.18354E-05   -0.25183E-05  3296   0.141E-02
   1 F= -.12969654E+04 E0= -.12969654E+04  d E =-.157038E-44
  in kB       0.86760     2.34645     1.17288     0.07754     0.20094    -0.00556
  largest force 12.6 meV/Å
point 3
DAV:   7    -0.129696552992E+04   -0.26579E-06   -0.28627E-05  3656   0.186E-02
   1 F= -.12969655E+04 E0= -.12969655E+04  d E =-.362195E-42
  in kB       0.85888     2.38002     1.11643     0.07848     0.18541    -0.05724
  largest force 15.6 meV/Å
point 4
DAV:  16    -0.129692848653E+04   -0.89803E-06   -0.63568E-06  2152   0.101E-02
   1 F= -.12969285E+04 E0= -.12969285E+04  d E =-.658308E-42
  in kB       0.76569     2.66884     0.65854     0.08054     0.08901    -0.53366
  largest force 146.8 meV/Å
point 5
DAV:  16    -0.129696485866E+04   -0.34053E-06   -0.52128E-06  2096   0.828E-03
   1 F= -.12969649E+04 E0= -.12969649E+04  d E =-.142212E-38
  in kB       0.90490     2.48993     1.14301     0.07842     0.17272    -0.14145
  largest force 12.0 meV/Å
point 6
DAV:  14    -0.129696545834E+04   -0.58870E-07   -0.34239E-07  1616   0.314E-03
   1 F= -.12969655E+04 E0= -.12969655E+04  d E =-.289108E-38
  in kB       0.87755     2.42441     1.14054     0.08164     0.18862    -0.07692
  largest force 9.3 meV/Å
point 7
DAV:  14    -0.129696555058E+04   -0.82000E-08   -0.81905E-08  1536   0.148E-03
   1 F= -.12969656E+04 E0= -.12969656E+04  d E =-.632400E-38
  in kB       0.87045     2.41151     1.14770     0.08009     0.19693    -0.07215
  largest force 7.3 meV/Å
point 8
DAV:  14    -0.129696568085E+04   -0.60900E-08   -0.17876E-07  1552   0.252E-03
   1 F= -.12969657E+04 E0= -.12969657E+04  d E =-.184723E-37
  in kB       0.85721     2.37206     1.15899     0.08697     0.20098    -0.06721
  largest force 4.5 meV/Å
point 9
DAV:  14    -0.129696573265E+04   -0.48822E-08   -0.17967E-07  1536   0.214E-03
   1 F= -.12969657E+04 E0= -.12969657E+04  d E =-.252206E-37
  in kB       0.85540     2.35651     1.16091     0.07559     0.20612    -0.05893
  largest force 3.0 meV/Å
point 10
DAV:  14    -0.129696573266E+04   -0.51659E-09   -0.52249E-09  1488   0.368E-04
   1 F= -.12969657E+04 E0= -.12969657E+04  d E =-.295993E-37
  in kB       0.85468     2.35585     1.16067     0.07526     0.20664    -0.05910
  largest force 2.2 meV/Å
```

The last point's cell, positions and forces are:

```
  volume of cell :     2033.76
      direct lattice vectors                 reciprocal lattice vectors
    11.715229100 -0.005260600 -0.000256700     0.085378099  0.041154304  0.029180410
    -5.169843200 10.725337100 -0.000082400     0.000042473  0.093257845  0.027221791
    -3.256071000 -4.724238600 16.189625400     0.000001354  0.000001127  0.061768553

 POSITION                                       TOTAL-FORCE (eV/Angst)
 -----------------------------------------------------------------------------------
     -0.11262      1.63722     15.61618         0.001530     -0.000701      0.000154
      1.25832      1.76784      9.19819        -0.001842      0.000188     -0.001143
      1.65610      4.03458      7.67095         0.000638     -0.000828     -0.000405
      3.06327      4.24331      1.24758        -0.000940     -0.000658     -0.001263
      5.07659     -1.73933      9.98445        -0.000237      0.000045     -0.000088
      4.05458      4.44826     11.93855         0.000088      0.000919      0.000191
     -0.93458      0.57242      2.11881         0.000137     -0.000038     -0.000565
      6.69073      2.78430      5.94512         0.000643      0.000237     -0.000041
      2.09130      8.88672      5.23212         0.000276     -0.000257     -0.000285
     -2.26563      8.68718      0.31944        -0.000241      0.000071     -0.000054
     -3.04722     -1.98235     15.37783        -0.000112      0.000188     -0.000191
     -4.37319      2.44113     10.30933        -0.000272      0.000372      0.000347
      6.61831      0.53585      1.80229        -0.000326     -0.000652      0.000263
     -0.16158      4.44326      5.51698         0.000861     -0.000512      0.000007
      5.74438      6.79434      3.75657         0.000160      0.000051     -0.000196
      9.13919     -1.90050     10.14063         0.000435     -0.000412      0.000358
      5.08360      0.44400     14.00767        -0.000245      0.000624     -0.000058
      0.43647      6.78330     13.39470         0.000096      0.000068     -0.000552
     -3.82602      6.32707      8.42694         0.000034     -0.000338      0.000100
     -2.72269      4.89267      2.11618         0.000515      0.000290      0.000013
      1.17255      3.44531     15.65707        -0.000163     -0.000142      0.000276
      1.93306      6.31051     10.50946         0.000018     -0.000310      0.000180
     -3.31972      5.86238      5.20102        -0.000028      0.000493     -0.000149
      8.95703      0.96522      4.67965        -0.000352      0.000221     -0.000369
      3.69701      1.09077      0.34980        -0.000749      0.001048      0.000355
     -0.50727      7.61128      3.18976        -0.000316     -0.000264      0.000657
     -3.80453      1.12729     15.79205        -0.000067     -0.000020     -0.000046
      7.34909     -0.04741      8.08006        -0.000291     -0.000511     -0.000785
     -5.56928      6.85650     11.12482         0.000603      0.000715     -0.000441
     -1.48779      4.74555     15.15979         0.000156     -0.000128      0.000316
      2.92204      5.40705      4.60954        -0.000345      0.000351      0.000400
      6.01592      3.57825      2.84787         0.000325     -0.000076      0.000048
     -0.66955     -0.99819     13.55718        -0.000098      0.000949      0.000792
      4.83518      0.34115      4.74794         0.000137      0.000082      0.000260
      3.12777     -1.93825     12.84572         0.000353     -0.000003      0.000947
      0.14298      3.48264      2.47754         0.000737      0.000481     -0.000229
      5.23440      4.30247      8.40708        -0.000100      0.000158      0.000987
      3.67402      8.71513      2.20849         0.000035      0.000267     -0.000207
     -4.98887      3.54481     13.33215         0.000132      0.000458     -0.000093
      7.22344     -1.18830     12.50405         0.000740      0.000048     -0.000142
      3.09479      5.54147     15.08725        -0.000097      0.000023     -0.000418
      5.20969      8.29201      6.75691         0.000118     -0.000078     -0.000957
     -2.28997      3.40649      7.74619        -0.000367     -0.000369     -0.000436
      8.77124      2.35381      0.10480         0.000322     -0.000029     -0.000110
     -3.94630      9.21136      2.96732         0.000473      0.000319     -0.000591
     -0.02380      7.22944      7.17063        -0.000499     -0.000278      0.000179
      1.19915      2.93254     12.75625        -0.000302      0.000520      0.000438
      4.27377      1.32882     10.86373         0.000740     -0.000367      0.000691
      0.95739      1.22951      5.54451         0.000206     -0.000127      0.000739
     -2.10990      5.26849     11.27053         0.000091     -0.000161      0.000973
      2.19695     -1.32175      8.47135        -0.000525      0.000632      0.000493
     -1.53806      1.03889     10.58458         0.001029     -0.000387     -0.000643
      6.73386      6.59539      0.28968        -0.000188      0.000128      0.000220
      3.13614      2.74462      2.84325         0.000071     -0.000671      0.000903
      1.18495     -0.34523     15.75135        -0.000739      0.001123     -0.000604
      2.75055      5.90603      7.61451        -0.000199     -0.000057      0.000054
      1.89378      6.10705      1.43236         0.000209      0.000184     -0.000306
     -2.18436      8.76006      5.20288         0.000071     -0.000464      0.000089
     -1.54085      1.85938     13.84075        -0.000429     -0.001387     -0.000697
      1.44192      0.29494     10.82341        -0.001170     -0.001279     -0.000038
      2.81058      2.06068      7.67547        -0.000718      0.000250      0.000778
      0.24833      3.72572      9.46321        -0.000415     -0.000203     -0.000545
     -3.75111      6.36872     13.26706        -0.000496     -0.000065     -0.000176
     -1.42871      0.51349      7.23335         0.000891      0.000267      0.000615
 -----------------------------------------------------------------------------------
    total drift:                                0.000803     -0.001555     -0.002277
```

Strain 3 is ε₃ = 1%.

```
point 1
DAV:  12    -0.129695270933E+04   -0.79097E-07   -0.62500E-06  2376   0.995E-03
   1 F= -.12969527E+04 E0= -.12969527E+04  d E =-.229451E-64
  in kB      -2.25273    -2.18554    -4.98990     0.13999    -0.01579     0.25221
  largest force 150.4 meV/Å
point 2
DAV:   9    -0.129696461863E+04    0.52951E-06   -0.28917E-05  3792   0.171E-02
   1 F= -.12969646E+04 E0= -.12969646E+04  d E =-.218126E-49
  in kB      -1.38723    -1.64762    -3.03313     0.18825    -0.19989     0.17679
  largest force 9.9 meV/Å
point 3
DAV:   7    -0.129696463351E+04   -0.17424E-05   -0.99387E-06  2568   0.118E-02
   1 F= -.12969646E+04 E0= -.12969646E+04  d E =-.814125E-45
  in kB      -1.38034    -1.63071    -3.16395     0.16198    -0.16452     0.18958
  largest force 4.6 meV/Å
point 4
DAV:   7    -0.129696469805E+04   -0.56345E-06   -0.16074E-06  1776   0.648E-03
   1 F= -.12969647E+04 E0= -.12969647E+04  d E =-.184309E-42
  in kB      -1.39385    -1.63113    -3.18171     0.17443    -0.16271     0.18796
  largest force 6.0 meV/Å
point 5
DAV:  14    -0.129696037411E+04   -0.11029E-06   -0.61635E-07  1728   0.482E-03
   1 F= -.12969604E+04 E0= -.12969604E+04  d E =-.231998E-41
  in kB      -1.55148    -1.64989    -3.24959     0.31935    -0.19148     0.13534
  largest force 36.6 meV/Å
point 6
DAV:  14    -0.129696472949E+04   -0.20467E-06   -0.71411E-07  1680   0.457E-03
   1 F= -.12969647E+04 E0= -.12969647E+04  d E =-.185405E-39
  in kB      -1.40080    -1.62918    -3.14443     0.19624    -0.17351     0.18291
  largest force 4.1 meV/Å
point 7
DAV:  14    -0.129696473876E+04   -0.19863E-07   -0.16523E-07  1536   0.173E-03
   1 F= -.12969647E+04 E0= -.12969647E+04  d E =-.328409E-39
  in kB      -1.40027    -1.63032    -3.11941     0.19695    -0.18329     0.17650
  largest force 3.5 meV/Å
point 8
DAV:  14    -0.129696478566E+04   -0.74215E-08   -0.68828E-08  1536   0.120E-03
   1 F= -.12969648E+04 E0= -.12969648E+04  d E =-.662121E-39
  in kB      -1.39796    -1.63080    -3.11797     0.19256    -0.18411     0.17850
  largest force 2.7 meV/Å
point 9
DAV:  14    -0.129696478567E+04    0.13970E-08   -0.36334E-09  1488   0.354E-04
   1 F= -.12969648E+04 E0= -.12969648E+04  d E =-.107134E-38
  in kB      -1.39784    -1.63082    -3.11801     0.19249    -0.18392     0.17826
  largest force 2.7 meV/Å
```

The last point's cell, positions and forces are:

```
  volume of cell :     2074.85
      direct lattice vectors                 reciprocal lattice vectors
    11.715229100 -0.005313700 -0.000259300     0.085378099  0.040742761  0.028891495
    -5.169843200 10.833673800 -0.000083200     0.000042473  0.092325266  0.026952269
    -3.256071000 -4.771958200 16.351521700     0.000001354  0.000001116  0.061156983

 POSITION                                       TOTAL-FORCE (eV/Angst)
 -----------------------------------------------------------------------------------
     -0.11445      1.65867     15.78143        -0.000494     -0.000338     -0.000062
      1.31376      1.82818      9.32896         0.000915      0.000114      0.000847
      1.64495      4.07103      7.74503        -0.000721     -0.000164      0.000539
      3.08095      4.31444      1.26464         0.000959      0.000206      0.000649
      5.07241     -1.76509     10.08423        -0.000135     -0.000723     -0.000412
      4.04911      4.47546     12.05322         0.000029      0.000379      0.000696
     -0.93580      0.58111      2.15608         0.000220     -0.000361      0.000136
      6.68095      2.79651      6.00078         0.000407     -0.000150      0.000009
      2.07870      8.97401      5.28273        -0.000022      0.000016      0.000029
     -2.28411      8.80050      0.31102        -0.000219      0.000083      0.000207
     -3.05010     -2.00577     15.53218         0.000198     -0.000735      0.000133
     -4.35294      2.48549     10.40808         0.000623      0.000869     -0.000248
      6.61253      0.55354      1.79876         0.000038     -0.000488     -0.000037
     -0.16138      4.48099      5.57375        -0.000490      0.000294     -0.000001
      5.73713      6.86485      3.79906         0.000546      0.000612      0.000531
      9.14304     -1.91196     10.26181        -0.000280      0.000003     -0.000145
      5.09205      0.42244     14.14335         0.000406     -0.000342      0.000345
      0.43803      6.84189     13.53033         0.000508      0.000568      0.000545
     -3.83018      6.40926      8.50332        -0.000184      0.000310      0.000058
     -2.71981      4.94431      2.13024         0.000494      0.000740      0.000215
      1.17340      3.47469     15.81885        -0.000063      0.000132      0.000431
      1.93695      6.35749     10.59009         0.000274      0.000575      0.000176
     -3.31778      5.93472      5.25293         0.000498      0.000104     -0.000052
      8.94125      0.94490      4.73540        -0.000072      0.001343     -0.000956
      3.68223      1.13391      0.35643        -0.000693     -0.001313     -0.000264
     -0.51156      7.68435      3.22056         0.000130      0.000274      0.000354
     -3.79637      1.13731     15.94795         0.000387     -0.000734      0.000133
      7.34094     -0.04418      8.17094         0.000375     -0.000391     -0.001016
     -5.57966      6.91136     11.24833         0.000429      0.000584      0.000841
     -1.47742      4.78598     15.30128         0.000044      0.000109      0.000591
      2.91639      5.46015      4.65740        -0.000160     -0.000262      0.000055
      6.03177      3.61447      2.89055        -0.000303      0.000053     -0.001367
     -0.67304     -0.97601     13.70525        -0.000650      0.000271     -0.000284
      4.82363      0.33283      4.76630        -0.000754     -0.000518      0.000565
      3.11843     -1.98039     12.96652        -0.000589     -0.000157      0.000710
      0.14719      3.51644      2.50154        -0.000372      0.000040     -0.001037
      5.23820      4.33740      8.48521         0.000378      0.000963      0.000572
      3.67169      8.79763      2.21541         0.000453      0.000035      0.000152
     -4.98405      3.58661     13.46780         0.000880     -0.000306      0.000314
      7.21731     -1.25651     12.64246         0.000367      0.000353     -0.000598
      3.08041      5.59260     15.25707        -0.000234      0.000428     -0.000021
      5.17479      8.38680      6.82777        -0.000319      0.000650     -0.000242
     -2.28990      3.42673      7.81276         0.000237      0.000436      0.000555
      8.77683      2.37747      0.11302         0.000411     -0.000435     -0.000721
     -3.95098      9.29869      3.00788         0.000241      0.000258      0.000760
     -0.01738      7.29856      7.23366        -0.000005      0.000139      0.000109
      1.20305      2.95148     12.90758        -0.000456     -0.000295     -0.000266
      4.31303      1.32625     10.99757        -0.000594     -0.000637     -0.000909
      0.94316      1.25345      5.63030        -0.000492      0.000823     -0.000715
     -2.11424      5.32039     11.37490         0.000450      0.000596      0.000806
      2.18384     -1.30980      8.56708        -0.000606     -0.001308     -0.000521
     -1.51868      1.04487     10.67781        -0.000374     -0.000294     -0.000804
      6.73709      6.65775      0.28313         0.000379      0.000462      0.000176
      3.14872      2.80601      2.85286        -0.000073      0.000497     -0.000238
      1.17886     -0.32729     15.90802        -0.000977     -0.000513      0.000436
      2.74310      5.94471      7.68395        -0.000269     -0.000625     -0.000311
      1.89638      6.17077      1.43926        -0.000604      0.000154     -0.000627
     -2.17687      8.84082      5.23186        -0.000321      0.000084     -0.000952
     -1.52692      1.87804     13.99356        -0.000052     -0.000416      0.000390
      1.47181      0.32625     10.92579         0.000363      0.000842     -0.000234
      2.80741      2.10029      7.74926        -0.001114     -0.000631      0.000892
      0.25128      3.76006      9.54809         0.000045     -0.000702     -0.001187
     -3.74628      6.41795     13.37669        -0.000432     -0.000034     -0.001402
     -1.46607      0.50768      7.29440         0.001441     -0.001524      0.001671
 -----------------------------------------------------------------------------------
    total drift:                               -0.000910     -0.001110     -0.004397
```

Strain 3 reversed is ε₃ = −1%.

```
point 1
DAV:  12    -0.129694995538E+04    0.58135E-06   -0.12286E-05  3072   0.134E-02
   1 F= -.12969500E+04 E0= -.12969500E+04  d E =-.840477E-70
  in kB       1.80566     1.72817     4.83756    -0.18294     0.09562    -0.33192
  largest force 160.5 meV/Å
point 2
DAV:  11    -0.129696199922E+04   -0.11326E-06   -0.24589E-06  1872   0.968E-03
   1 F= -.12969620E+04 E0= -.12969620E+04  d E =-.233792E-49
  in kB       0.86458     1.17252     2.83021    -0.20424     0.28301    -0.24629
  largest force 23.6 meV/Å
point 3
DAV:  10    -0.129696203478E+04    0.19249E-05   -0.32922E-06  2024   0.972E-03
   1 F= -.12969620E+04 E0= -.12969620E+04  d E =-.627904E-45
  in kB       0.90971     1.14295     2.90354    -0.21174     0.25903    -0.19060
  largest force 9.4 meV/Å
point 4
DAV:   7    -0.129696223002E+04    0.61073E-06   -0.32931E-06  2136   0.841E-03
   1 F= -.12969622E+04 E0= -.12969622E+04  d E =-.250405E-44
  in kB       0.90917     1.15933     2.92242    -0.20319     0.25890    -0.21874
  largest force 17.7 meV/Å
point 5
DAV:  14    -0.129694873755E+04   -0.14893E-06   -0.15489E-05  3040   0.124E-02
   1 F= -.12969487E+04 E0= -.12969487E+04  d E =-.257853E-48
  in kB       0.88720     1.33984     3.08031    -0.10955     0.31809    -0.56029
  largest force 131.2 meV/Å
point 6
DAV:  14    -0.129696214718E+04   -0.59409E-06   -0.75934E-06  2272   0.749E-03
   1 F= -.12969621E+04 E0= -.12969621E+04  d E =-.121616E-43
  in kB       0.91362     1.20836     2.93593    -0.20591     0.26627    -0.28453
  largest force 12.3 meV/Å
point 7
DAV:  14    -0.129696226188E+04   -0.11642E-09   -0.15119E-07  1560   0.201E-03
   1 F= -.12969623E+04 E0= -.12969623E+04  d E =-.457718E-43
  in kB       0.91388     1.19470     2.91753    -0.20892     0.26891    -0.26153
  largest force 6.7 meV/Å
point 8
DAV:  14    -0.129696230033E+04   -0.16225E-08   -0.91902E-08  1536   0.177E-03
   1 F= -.12969623E+04 E0= -.12969623E+04  d E =-.120662E-42
  in kB       0.90535     1.16860     2.90534    -0.20889     0.27267    -0.24051
  largest force 2.2 meV/Å
point 9
DAV:  14    -0.129696230034E+04    0.18626E-08   -0.43025E-09  1448   0.414E-04
   1 F= -.12969623E+04 E0= -.12969623E+04  d E =-.184421E-42
  in kB       0.90576     1.16925     2.90546    -0.20897     0.27272    -0.24071
  largest force 2.0 meV/Å
```

The last point's cell, positions and forces are:

```
  volume of cell :     2033.76
      direct lattice vectors                 reciprocal lattice vectors
    11.715229100 -0.005313700 -0.000254100     0.085378099  0.040742761  0.029475162
    -5.169843200 10.833673800 -0.000081600     0.000042473  0.092325266  0.027496759
    -3.256071000 -4.771958200 16.027729100     0.000001354  0.000001116  0.062392478

 POSITION                                       TOTAL-FORCE (eV/Angst)
 -----------------------------------------------------------------------------------
     -0.09389      1.66309     15.46312         0.000349     -0.000291      0.001144
      1.26411      1.78881      9.09768        -0.000462      0.001056     -0.001012
      1.66683      4.07826      7.59776        -0.000078     -0.000655      0.000604
      3.04293      4.27211      1.20876        -0.000008      0.000828     -0.001208
      5.06970     -1.75689      9.88545         0.000152      0.000139     -0.000279
      4.06495      4.47763     11.81022        -0.000018      0.000758      0.000588
     -0.92092      0.57800      2.10347         0.000864     -0.000046      0.000098
      6.66743      2.79470      5.88954         0.000491      0.000039      0.000887
      2.08412      8.98501      5.18163         0.000488      0.000103      0.000509
     -2.23826      8.77340      0.33829        -0.000266      0.000196     -0.000134
     -3.03072     -2.00853     15.21596         0.001030     -0.000462      0.000662
     -4.36820      2.45176     10.20410         0.000023     -0.000015     -0.000083
      6.63074      0.55942      1.78768         0.000032      0.000484     -0.000138
     -0.15585      4.50618      5.46633        -0.000506     -0.000217     -0.000765
      5.74858      6.86254      3.72689         0.000260      0.000473      0.000122
      9.13648     -1.92441     10.02375         0.000608     -0.000312     -0.000049
      5.08263      0.42324     13.87349        -0.000050      0.000022      0.001098
      0.42770      6.85970     13.27459         0.000158     -0.000005     -0.000216
     -3.82844      6.39637      8.36744        -0.000118      0.000234     -0.000150
     -2.72195      4.93206      2.09572         0.000555      0.000328      0.000299
      1.18574      3.47865     15.50865         0.000310      0.000187      0.000025
      1.93019      6.36401     10.42517         0.000225     -0.000023      0.000659
     -3.31415      5.93708      5.16075         0.000169      0.000527     -0.000110
      8.91556      0.98123      4.60332         0.000467      0.000295     -0.000608
      3.68813      1.10089      0.34047        -0.000343     -0.000094     -0.000515
     -0.50441      7.68219      3.14534         0.000437      0.000159     -0.000577
     -3.79063      1.12586     15.62329        -0.000264     -0.000149      0.000228
      7.32761     -0.03312      7.99783        -0.000014      0.000001      0.000440
     -5.59540      6.93089     11.04755        -0.000243     -0.000064     -0.000519
     -1.47682      4.78169     15.01498        -0.000111     -0.000034     -0.000247
      2.93205      5.45493      4.55604         0.000191     -0.000259     -0.000142
      6.00668      3.62364      2.80777        -0.000121      0.000274     -0.000141
     -0.67082     -0.96950     13.40752        -0.000588     -0.000407     -0.000508
      4.81810      0.33129      4.68501        -0.000361      0.000438      0.000337
      3.11270     -1.97203     12.72070        -0.000349     -0.000175     -0.000145
      0.13712      3.51358      2.44983        -0.000282     -0.000027      0.000383
      5.24290      4.34377      8.34482         0.000176      0.000464      0.000324
      3.67791      8.80086      2.20641         0.000113      0.000174      0.000995
     -4.97103      3.58883     13.19989         0.000094      0.000618     -0.000137
      7.21486     -1.21523     12.37371         0.000871     -0.000085     -0.000088
      3.08400      5.59968     14.93899         0.000374      0.000004      0.000150
      5.17742      8.39836      6.70282         0.000269     -0.000382      0.000138
     -2.29259      3.43028      7.65715        -0.000134      0.000436      0.000099
      8.77933      2.38413      0.10842         0.000400      0.000190      0.000159
     -3.96021      9.29839      2.95548        -0.000220      0.000510     -0.000694
     -0.00647      7.29530      7.10848        -0.000125     -0.000102      0.000133
      1.21236      2.95842     12.61388         0.000191      0.000130      0.000074
      4.28307      1.33010     10.75377         0.000136      0.000356      0.000384
      0.93388      1.27169      5.47259        -0.000228     -0.000284     -0.000374
     -2.10637      5.33704     11.13559         0.000169      0.000037     -0.000785
      2.18296     -1.33388      8.37821         0.000053     -0.000097     -0.000091
     -1.53877      1.03257     10.45739        -0.000007      0.000316     -0.000065
      6.75070      6.67400      0.28895         0.000019      0.000484      0.000212
      3.12931      2.77676      2.80802        -0.001072     -0.000783     -0.000349
      1.19345     -0.32475     15.58078        -0.001246     -0.001492     -0.000603
      2.76244      5.95292      7.55243         0.000732      0.000613      0.000212
      1.90270      6.15442      1.42885        -0.001110     -0.001603     -0.000127
     -2.17400      8.83433      5.16065         0.000046     -0.000038      0.000617
     -1.53148      1.88724     13.69645        -0.000268      0.000264     -0.000925
      1.45061      0.30648     10.71491        -0.000980     -0.000861     -0.000475
      2.80977      2.09986      7.57724        -0.000934     -0.001180     -0.000691
      0.25429      3.74804      9.37980        -0.000823     -0.001428     -0.000196
     -3.74177      6.41700     13.14910         0.000128      0.000249      0.000633
     -1.45211      0.53325      7.15039         0.000750      0.000190      0.000932
 -----------------------------------------------------------------------------------
    total drift:                                0.000578     -0.001216     -0.002105
```

Strain 4 is ε₄ = 1.5%.

```
point 1
DAV:  12    -0.129696086992E+04    0.29572E-06   -0.61902E-06  2312   0.109E-02
   1 F= -.12969609E+04 E0= -.12969609E+04  d E =-.608483E-82
  in kB      -0.22321    -0.30111    -0.29535     0.04074    -2.31475     0.16522
  largest force 149.8 meV/Å
point 2
DAV:  10    -0.129697117332E+04    0.18047E-05   -0.41617E-06  1928   0.106E-02
   1 F= -.12969712E+04 E0= -.12969712E+04  d E =-.336473E-70
  in kB      -0.37111    -0.49677    -0.58467    -0.11115    -1.21151     0.19516
  largest force 20.0 meV/Å
point 3
DAV:   7    -0.129697125176E+04   -0.11889E-05   -0.56736E-06  2232   0.114E-02
   1 F= -.12969713E+04 E0= -.12969713E+04  d E =-.850625E-66
  in kB      -0.34956    -0.50399    -0.58516    -0.08877    -1.27837     0.17020
  largest force 5.4 meV/Å
point 4
DAV:  10    -0.129697098279E+04   -0.19684E-06   -0.13194E-05  2888   0.103E-02
   1 F= -.12969710E+04 E0= -.12969710E+04  d E =-.700331E-62
  in kB      -0.33547    -0.51509    -0.58845    -0.09416    -1.29586     0.13990
  largest force 16.7 meV/Å
point 5
DAV:  14    -0.129697131866E+04   -0.85805E-07   -0.40726E-07  1576   0.344E-03
   1 F= -.12969713E+04 E0= -.12969713E+04  d E =-.167404E-56
  in kB      -0.33390    -0.49459    -0.56991    -0.09269    -1.27926     0.16696
  largest force 4.6 meV/Å
point 6
DAV:  14    -0.129697144214E+04   -0.23363E-07   -0.19585E-07  1536   0.239E-03
   1 F= -.12969714E+04 E0= -.12969714E+04  d E =-.569597E-53
  in kB      -0.35908    -0.51796    -0.58515    -0.10573    -1.25656     0.15676
  largest force 5.1 meV/Å
point 7
DAV:  14    -0.129697150964E+04   -0.43459E-07   -0.26225E-07  1576   0.260E-03
   1 F= -.12969715E+04 E0= -.12969715E+04  d E =-.117873E-49
  in kB      -0.38695    -0.55330    -0.61359    -0.13420    -1.19726     0.14278
  largest force 3.9 meV/Å
point 8
DAV:  14    -0.129697148190E+04    0.79381E-08   -0.25124E-07  1592   0.296E-03
   1 F= -.12969715E+04 E0= -.12969715E+04  d E =-.233551E-47
  in kB      -0.38925    -0.55490    -0.61671    -0.15656    -1.14749     0.12759
  largest force 3.4 meV/Å
point 9
DAV:  14    -0.129697154984E+04   -0.10405E-07   -0.17377E-07  1536   0.215E-03
   1 F= -.12969715E+04 E0= -.12969715E+04  d E =-.880141E-46
  in kB      -0.37648    -0.53614    -0.60431    -0.14170    -1.17282     0.13458
  largest force 1.4 meV/Å
point 10
DAV:  14    -0.129697154987E+04   -0.20518E-08   -0.46558E-09  1440   0.352E-04
   1 F= -.12969715E+04 E0= -.12969715E+04  d E =-.366348E-44
  in kB      -0.37715    -0.53681    -0.60499    -0.14180    -1.17286     0.13447
  largest force 1.4 meV/Å
```

The last point's cell, positions and forces are:

```
  volume of cell :     2054.19
      direct lattice vectors                 reciprocal lattice vectors
    11.715229100 -0.005315600 -0.000296600     0.085378099  0.040526188  0.028876463
    -5.169843200 10.833673200  0.081170200     0.000042473  0.092126285  0.026530844
    -3.256071000 -4.650536000 16.153835700     0.000001354 -0.000462174  0.061772019

 POSITION                                       TOTAL-FORCE (eV/Angst)
 -----------------------------------------------------------------------------------
     -0.10200      1.78393     15.64617        -0.000246      0.000160     -0.000170
      1.23734      1.83845      9.19917        -0.000182      0.000162     -0.000899
      1.65597      4.13437      7.72435        -0.000667     -0.000778     -0.000951
      3.04651      4.28335      1.27110        -0.000060      0.000900     -0.000212
      5.05945     -1.68726      9.96136         0.000489     -0.000241     -0.000067
      4.06636      4.57636     11.94091        -0.000193      0.000494      0.000853
     -0.94558      0.59471      2.12426         0.000330     -0.000291     -0.000508
      6.67341      2.83708      5.98020         0.000672      0.000218      0.000028
      2.10661      9.03229      5.30456        -0.000188     -0.000113      0.000048
     -2.26481      8.79016      0.37785         0.000042     -0.000179     -0.000294
     -3.04691     -1.88065     15.36609        -0.000738     -0.000626     -0.000097
     -4.38606      2.49265     10.33146        -0.000258      0.000357     -0.000199
      6.61150      0.56014      1.79355         0.000605      0.000294      0.000015
     -0.14978      4.55229      5.55204        -0.000249     -0.000252      0.000131
      5.75264      6.89604      3.80790         0.000101     -0.000250      0.000659
      9.11759     -1.83538     10.12336         0.000154     -0.000670      0.000067
      5.07341      0.53195     14.01908         0.000201      0.000620      0.000286
      0.44482      6.97330     13.44692         0.000213      0.000185      0.000187
     -3.82826      6.46124      8.47403        -0.000069     -0.000126     -0.000340
     -2.72912      4.92412      2.15523         0.000019      0.000646     -0.000282
      1.18435      3.59650     15.68801         0.000453      0.000375     -0.000074
      1.92678      6.45139     10.54503         0.000491      0.000081      0.000613
     -3.31042      5.96280      5.23881         0.000159      0.000402     -0.000061
      8.94557      1.02690      4.68275        -0.000018     -0.000441     -0.000065
      3.68985      1.11971      0.36217        -0.000358     -0.000673     -0.000114
     -0.48995      7.73211      3.23657        -0.000322     -0.000540      0.000011
     -3.79073      1.25414     15.80135        -0.000373      0.000045     -0.000023
      7.33369      0.02697      8.07634         0.000234     -0.000449     -0.000032
     -5.57177      7.04787     11.18623        -0.000613     -0.000609      0.000318
     -1.47032      4.90335     15.18355        -0.000124     -0.000133     -0.000165
      2.94628      5.45447      4.65560        -0.000408      0.000475      0.000006
      6.00922      3.62735      2.87237         0.000111      0.000043      0.000230
     -0.66555     -0.85858     13.57639        -0.000564     -0.000412     -0.000239
      4.83239      0.36169      4.74858        -0.000165      0.000210     -0.000204
      3.11285     -1.87579     12.84809         0.000054     -0.000108      0.000117
      0.13542      3.52422      2.51656        -0.000524      0.000161     -0.000313
      5.24944      4.40957      8.45822         0.000099      0.000621      0.000163
      3.67135      8.81779      2.27193         0.000037      0.000144      0.000276
     -4.97787      3.67899     13.34000        -0.000008      0.000273      0.000522
      7.20368     -1.10735     12.48552         0.000518     -0.000674      0.000544
      3.08069      5.72096     15.12020        -0.000037     -0.000209      0.000203
      5.18402      8.45611      6.81807         0.000104     -0.000273     -0.000024
     -2.27824      3.48450      7.77172        -0.000329      0.000314     -0.000260
      8.77159      2.38891      0.11946         0.000622     -0.000143     -0.000143
     -3.94232      9.35077      3.04208        -0.000142     -0.000383      0.000145
     -0.01318      7.35217      7.22002        -0.000098     -0.000017     -0.000358
      1.23118      3.01775     12.78545        -0.000309      0.000690      0.000203
      4.25782      1.40747     10.86647         0.000464      0.000013      0.000501
      0.95131      1.31607      5.56293        -0.000472      0.000027      0.000000
     -2.09087      5.45148     11.28932        -0.000400     -0.000644      0.000022
      2.18222     -1.26504      8.45995        -0.000188     -0.000695     -0.000363
     -1.54638      1.11402     10.60279        -0.000129     -0.000222     -0.000276
      6.75384      6.67683      0.34974         0.000248      0.000115     -0.000194
      3.13140      2.77773      2.86028         0.000729      0.000987      0.000251
      1.18762     -0.20522     15.75958         0.000330     -0.000217     -0.000515
      2.75719      6.00416      7.66135        -0.000328     -0.000343      0.000181
      1.89677      6.15824      1.48761         0.000388      0.000263      0.000323
     -2.16217      8.86740      5.25684        -0.000009      0.000707     -0.000138
     -1.51839      2.00110     13.86125        -0.000248     -0.000483      0.000239
      1.43179      0.35413     10.81563         0.000526      0.000267      0.000616
      2.79775      2.15461      7.69287         0.000452     -0.000518     -0.000439
      0.24396      3.80239      9.50621         0.000292      0.000582     -0.000110
     -3.73575      6.51292     13.30208         0.000198      0.000868      0.000094
     -1.43240      0.58208      7.23196        -0.000319      0.000010      0.000275
 -----------------------------------------------------------------------------------
    total drift:                               -0.000391      0.001218      0.002583
```

Strain 4 reversed is ε₄ = −1.5%.

```
point 1
DAV:  12    -0.129695991369E+04    0.13286E-05   -0.88584E-06  2632   0.109E-02
   1 F= -.12969599E+04 E0= -.12969599E+04  d E =-.616761E-61
  in kB      -0.30145    -0.15070    -0.12657    -0.07427     2.37101    -0.21646
  largest force 134.9 meV/Å
point 2
DAV:  10    -0.129697003276E+04    0.19733E-05   -0.59535E-06  2120   0.116E-02
   1 F= -.12969700E+04 E0= -.12969700E+04  d E =-.838570E-58
  in kB      -0.18652    -0.00267     0.12824     0.08177     1.24561    -0.23264
  largest force 8.2 meV/Å
point 3
DAV:   7    -0.129697014558E+04   -0.13204E-05   -0.47314E-06  2080   0.109E-02
   1 F= -.12969701E+04 E0= -.12969701E+04  d E =-.730615E-55
  in kB      -0.21505    -0.05278     0.06750     0.06643     1.34361    -0.20788
  largest force 3.8 meV/Å
point 4
DAV:   7    -0.129697004934E+04    0.21600E-05   -0.26080E-05  3544   0.166E-02
   1 F= -.12969700E+04 E0= -.12969700E+04  d E =-.600831E-52
  in kB      -0.20116    -0.05318     0.04168     0.08565     1.36684    -0.18046
  largest force 34.7 meV/Å
point 5
DAV:  14    -0.129696556337E+04   -0.29180E-06   -0.16105E-06  1728   0.568E-03
   1 F= -.12969656E+04 E0= -.12969656E+04  d E =-.119911E-44
  in kB      -0.09064    -0.10084     0.00149     0.18478     1.45226     0.03279
  largest force 57.4 meV/Å
point 6
DAV:  14    -0.129696994957E+04   -0.14022E-06   -0.84248E-07  1728   0.415E-03
   1 F= -.12969699E+04 E0= -.12969699E+04  d E =-.737370E-42
  in kB      -0.14009    -0.00952     0.09037     0.10567     1.33990    -0.13471
  largest force 17.9 meV/Å
point 7
DAV:  14    -0.129697007453E+04   -0.79046E-07   -0.57534E-07  1592   0.307E-03
   1 F= -.12969701E+04 E0= -.12969701E+04  d E =-.856907E-39
  in kB      -0.16310    -0.02346     0.07912     0.09060     1.35359    -0.16569
  largest force 12.1 meV/Å
point 8
DAV:  14    -0.129697026225E+04    0.84401E-09   -0.98955E-08  1536   0.178E-03
   1 F= -.12969703E+04 E0= -.12969703E+04  d E =-.870563E-37
  in kB      -0.16743    -0.01274     0.09252     0.09490     1.31327    -0.16906
  largest force 4.9 meV/Å
point 9
DAV:  14    -0.129697031554E+04   -0.86366E-08   -0.83059E-08  1536   0.161E-03
   1 F= -.12969703E+04 E0= -.12969703E+04  d E =-.490524E-36
  in kB      -0.17914    -0.00401     0.09624     0.09715     1.28713    -0.17635
  largest force 3.4 meV/Å
point 10
DAV:  14    -0.129697031556E+04   -0.87311E-09   -0.40182E-09  1488   0.347E-04
   1 F= -.12969703E+04 E0= -.12969703E+04  d E =-.202835E-35
  in kB      -0.17899    -0.00400     0.09618     0.09725     1.28698    -0.17645
  largest force 3.2 meV/Å
```

The last point's cell, positions and forces are:

```
  volume of cell :     2054.19
      direct lattice vectors                 reciprocal lattice vectors
    11.715229100 -0.005311800 -0.000216800     0.085378099  0.040963919  0.029487639
    -5.169843200 10.833674400 -0.081335000     0.000042473  0.092534635  0.027915801
    -3.256071000 -4.893380400 16.225415100     0.000001354  0.000464406  0.061772036

 POSITION                                       TOTAL-FORCE (eV/Angst)
 -----------------------------------------------------------------------------------
     -0.10792      1.53713     15.60022         0.000260      0.000249     -0.000170
      1.33456      1.77085      9.22317         0.000750      0.003129     -0.000055
      1.65612      4.01243      7.62338         0.000124     -0.000578     -0.000338
      3.06679      4.29427      1.19573        -0.000008      0.000884     -0.000480
      5.08146     -1.84061     10.00899        -0.000071      0.000031      0.000167
      4.05091      4.37738     11.92336        -0.000116      0.000137      0.000118
     -0.91392      0.56320      2.13697        -0.000008      0.000100      0.000162
      6.67488      2.76488      5.90607        -0.000213     -0.000047     -0.000468
      2.05853      8.93350      5.16093        -0.000121      0.000026      0.000096
     -2.25685      8.78174      0.27090         0.000248      0.000362      0.000008
     -3.03044     -2.13402     15.38558         0.000540      0.000322      0.000186
     -4.34207      2.43423     10.27903        -0.000455     -0.000165      0.000203
      6.62985      0.54953      1.79447         0.000073      0.000007      0.000007
     -0.16732      4.43311      5.48997        -0.000149     -0.000018      0.000095
      5.73414      6.83594      3.71968        -0.000093      0.000422      0.000069
      9.16271     -2.00142     10.16141         0.000157     -0.000146     -0.000042
      5.10040      0.31660     13.99915        -0.000034     -0.000186     -0.000241
      0.42404      6.73260     13.35677        -0.000007      0.000029      0.000028
     -3.82783      6.34382      8.39883         0.000049      0.000108      0.000131
     -2.71660      4.94735      2.07090        -0.000087      0.000116      0.000015
      1.17441      3.35538     15.63977        -0.000125      0.000339     -0.000168
      1.94324      6.26904     10.47027        -0.000215     -0.000334     -0.000285
     -3.31866      5.91056      5.17253        -0.000089     -0.000039     -0.000028
      8.91164      0.90737      4.65692        -0.000055     -0.000283      0.000045
      3.68219      1.11059      0.32749         0.000359     -0.000134     -0.000094
     -0.52245      7.64735      3.12510         0.000013      0.000152      0.000379
     -3.79609      1.00850     15.77192         0.000557      0.000382      0.000097
      7.33277     -0.10340      8.09138        -0.000365     -0.000104      0.000244
     -5.59879      6.79850     11.11013         0.000208      0.000318      0.000110
     -1.48111      4.66517     15.13111         0.000195      0.000264     -0.000346
      2.90461      5.45319      4.55723         0.000108     -0.000322      0.000108
      6.02245      3.61112      2.81865        -0.000202     -0.000008      0.000031
     -0.67907     -1.08613     13.53466         0.000387      0.000122      0.000475
      4.80866      0.30828      4.70827        -0.000133      0.000007     -0.000061
      3.11705     -2.07090     12.84720         0.000124      0.000112      0.000018
      0.14415      3.50481      2.43846         0.000066     -0.000114      0.000127
      5.23315      4.27120      8.37608        -0.000135      0.000145     -0.000015
      3.67704      8.77958      2.15110         0.000094      0.000234      0.000184
     -4.96924      3.49510     13.32215         0.000097      0.000142     -0.000235
      7.22791     -1.35880     12.52846        -0.000416      0.000008      0.000184
      3.08554      5.46983     15.07682         0.000076      0.000022      0.000161
      5.16769      8.33239      6.71735        -0.000169     -0.000066      0.000131
     -2.30452      3.37623      7.70249         0.000039      0.000169      0.000221
      8.78530      2.36982      0.10111        -0.000020     -0.000032      0.000066
     -3.96656      9.25179      2.92111         0.000290     -0.000260     -0.000222
     -0.00700      7.24110      7.11997         0.000170     -0.000015     -0.000088
      1.18514      2.88712     12.73550        -0.000019     -0.000208     -0.000165
      4.33144      1.24584     10.88263        -0.000915      0.000147     -0.000695
      0.92438      1.20927      5.54157         0.000094     -0.000195     -0.000202
     -2.11832      5.22410     11.21850         0.000041      0.000008      0.000159
      2.18928     -1.38128      8.47862         0.000121     -0.000496      0.000532
     -1.51390      0.96441     10.53490        -0.000113     -0.000064      0.000513
      6.73363      6.65516      0.22533         0.000206      0.000217      0.000097
      3.14117      2.79776      2.79526        -0.000263     -0.000480     -0.000086
      1.18184     -0.44865     15.72844        -0.000631     -0.000661     -0.000422
      2.74904      5.89038      7.57437        -0.000368     -0.000260      0.000785
      1.90051      6.16312      1.38227        -0.000638     -0.000309     -0.000562
     -2.18681      8.81158      5.13601         0.000389      0.000073     -0.000181
     -1.54003      1.76418     13.82868        -0.000042     -0.000109      0.000347
      1.48691      0.27061     10.82059        -0.000357     -0.000182     -0.001630
      2.81850      2.04237      7.63494        -0.001691     -0.001192      0.000159
      0.26227      3.69994      9.42618         0.001338     -0.002140      0.000263
     -3.74778      6.32348     13.22423         0.000335      0.000130     -0.000071
     -1.48617      0.46284      7.21693         0.000815      0.000233      0.000627
 -----------------------------------------------------------------------------------
    total drift:                               -0.001825      0.001043     -0.002155
```

Strain 5 is ε₅ = 1.5%.

```
point 1
DAV:  12    -0.129695794046E+04    0.96603E-06   -0.11183E-05  2872   0.114E-02
   1 F= -.12969579E+04 E0= -.12969579E+04  d E =-.247343E-76
  in kB      -0.02925    -0.05688     0.24483     0.03452     0.21411    -2.56379
  largest force 176.4 meV/Å
point 2
DAV:  11    -0.129697289687E+04    0.95258E-06   -0.13075E-05  2856   0.103E-02
   1 F= -.12969729E+04 E0= -.12969729E+04  d E =-.138899E-54
  in kB      -0.33100    -0.34233     0.07853    -0.09519     0.24078    -0.97443
  largest force 16.7 meV/Å
point 3
DAV:   7    -0.129697329470E+04    0.15274E-06   -0.75131E-06  2376   0.131E-02
   1 F= -.12969733E+04 E0= -.12969733E+04  d E =-.883315E-51
  in kB      -0.35682    -0.30798     0.01890    -0.10174     0.22258    -0.91427
  largest force 5.8 meV/Å
point 4
DAV:  10    -0.129697295621E+04    0.11936E-05   -0.21019E-06  1816   0.898E-03
   1 F= -.12969730E+04 E0= -.12969730E+04  d E =-.310512E-46
  in kB      -0.32199    -0.26586     0.04858    -0.07849     0.18892    -0.84842
  largest force 14.7 meV/Å
point 5
DAV:  14    -0.129697338736E+04   -0.10795E-06   -0.68234E-07  1632   0.398E-03
   1 F= -.12969734E+04 E0= -.12969734E+04  d E =-.350918E-42
  in kB      -0.31971    -0.26979     0.05262    -0.09136     0.21189    -0.93351
  largest force 4.5 meV/Å
point 6
DAV:  14    -0.129697344343E+04   -0.36220E-07   -0.14749E-07  1544   0.217E-03
   1 F= -.12969734E+04 E0= -.12969734E+04  d E =-.323522E-40
  in kB      -0.30688    -0.25446     0.06252    -0.07533     0.20173    -0.97675
  largest force 3.9 meV/Å
point 7
DAV:  14    -0.129697349309E+04   -0.62500E-08   -0.90524E-08  1536   0.151E-03
   1 F= -.12969735E+04 E0= -.12969735E+04  d E =-.539937E-39
  in kB      -0.31412    -0.26597     0.06709    -0.07416     0.20083    -0.94961
  largest force 2.4 meV/Å
point 8
DAV:  14    -0.129697349312E+04   -0.23283E-09   -0.35588E-09  1488   0.303E-04
   1 F= -.12969735E+04 E0= -.12969735E+04  d E =-.336738E-38
  in kB      -0.31470    -0.26656     0.06680    -0.07424     0.20046    -0.94978
  largest force 2.5 meV/Å
```

The last point's cell, positions and forces are:

```
  volume of cell :     2054.19
      direct lattice vectors                 reciprocal lattice vectors
    11.715227200 -0.005313700  0.087607500     0.085164036  0.040742761  0.028541679
    -5.169843800 10.833673800 -0.038856200    -0.000161700  0.092325266  0.027223004
    -3.134648800 -4.771958200 16.165204900    -0.000461936  0.000001116  0.061772017

 POSITION                                       TOTAL-FORCE (eV/Angst)
 -----------------------------------------------------------------------------------
      0.00981      1.66110     15.61017        -0.000162     -0.000095      0.000779
      1.43172      1.84934      9.27384         0.000578      0.001857     -0.001554
      1.71211      4.07860      7.66140        -0.000520     -0.000807      0.001003
      3.11423      4.32175      1.28848         0.000504     -0.000363     -0.000495
      5.13219     -1.78895     10.03584         0.000190     -0.000109      0.000078
      4.15863      4.46619     11.92830        -0.000143     -0.000074     -0.000106
     -0.91252      0.56787      2.08646        -0.000063     -0.000238      0.000170
      6.72607      2.79999      6.00855        -0.000243      0.000071     -0.000526
      2.10634      8.98173      5.24904        -0.000324      0.000019     -0.000284
     -2.24480      8.78636      0.31020         0.000055      0.000003      0.000052
     -2.95472     -2.01412     15.32275         0.000449      0.000127      0.000347
     -4.26905      2.44985     10.27656         0.000079      0.000288      0.000188
      6.61442      0.53976      1.85347         0.000125     -0.000152     -0.000157
     -0.12445      4.48655      5.51490         0.000074      0.000546      0.000265
      5.77105      6.85768      3.78445         0.000009      0.000311      0.000040
      9.22895     -1.94225     10.17570         0.000047      0.000060      0.000198
      5.20748      0.42225     14.05038         0.000232     -0.000540      0.000154
      0.52624      6.84090     13.41052         0.000156      0.000222      0.000067
     -3.74500      6.40057      8.41129        -0.000125      0.000215      0.000237
     -2.70469      4.92737      2.08982         0.000066      0.000210      0.000076
      1.28855      3.47868     15.66015        -0.000201      0.000127     -0.000000
      2.00561      6.34265     10.51435        -0.000403     -0.000237     -0.000116
     -3.28696      5.93508      5.17640        -0.000112      0.000242     -0.000039
      8.97209      0.95918      4.72854        -0.000656     -0.000175     -0.000284
      3.68529      1.12807      0.39010         0.000087      0.000084     -0.000136
     -0.48753      7.71684      3.17104        -0.000350      0.000117      0.000264
     -3.68508      1.12617     15.76176         0.000528      0.000219      0.000240
      7.38321     -0.05823      8.14605        -0.000600     -0.000353      0.000192
     -5.49689      6.93177     11.12422        -0.000024     -0.000301      0.000357
     -1.38587      4.77340     15.15886         0.000093      0.000077     -0.000232
      2.93366      5.48892      4.60902        -0.000154      0.000279     -0.000338
      6.04974      3.60776      2.91820        -0.000148     -0.000163     -0.000255
     -0.56227     -0.96991     13.56251         0.000629      0.000178     -0.000307
      4.85030      0.33657      4.78804        -0.000011     -0.000226     -0.000326
      3.21226     -1.97923     12.89452         0.000565     -0.000445      0.000174
      0.16398      3.50202      2.46382         0.000013      0.000307      0.000110
      5.28652      4.36105      8.47028        -0.000363      0.000152      0.000103
      3.67874      8.79315      2.23328        -0.000295      0.000187     -0.000021
     -4.88616      3.58366     13.29361         0.000435      0.000000      0.000039
      7.31733     -1.25799     12.54896         0.000072     -0.000688      0.000008
      3.19514      5.59210     15.09801         0.000308     -0.000128     -0.000007
      5.23672      8.38831      6.78420        -0.000095     -0.000279     -0.000113
     -2.24801      3.42048      7.72461        -0.000117      0.000114     -0.000040
      8.77036      2.36879      0.18082        -0.000333      0.000133     -0.000189
     -3.93988      9.31167      2.96404        -0.000127     -0.000136      0.000093
      0.01522      7.28286      7.17620        -0.000021      0.000050      0.000025
      1.29693      2.98246     12.75687        -0.000295      0.000647     -0.000104
      4.41249      1.30415     10.92756         0.000551     -0.000677      0.000487
      0.99763      1.26993      5.57953         0.000045     -0.000099      0.000290
     -2.01833      5.35060     11.24040        -0.000120      0.000118      0.000014
      2.24341     -1.31028      8.49954         0.000269      0.000520      0.000413
     -1.43018      1.01521     10.53761         0.000874      0.000256     -0.000173
      6.73284      6.67320      0.34080         0.000254     -0.000307      0.000009
      3.16721      2.80429      2.86653        -0.000994     -0.000945     -0.000050
      1.31546     -0.31585     15.73794        -0.000490     -0.000159     -0.000410
      2.79174      5.96066      7.61796         0.000398      0.000459     -0.000207
      1.90314      6.16248      1.45095        -0.000943      0.000351     -0.000667
     -2.16614      8.85094      5.18380         0.000370     -0.000313     -0.000148
     -1.41982      1.88213     13.83615         0.000356     -0.000020      0.000206
      1.56675      0.32945     10.85254        -0.000646      0.000176     -0.000644
      2.89359      2.12070      7.67372        -0.000834      0.000163      0.001727
      0.32304      3.75612      9.46394         0.001494     -0.001202     -0.000247
     -3.66237      6.42130     13.24460        -0.000132     -0.000035     -0.000153
     -1.42944      0.50976      7.19245         0.000136      0.000380     -0.000080
 -----------------------------------------------------------------------------------
    total drift:                               -0.000401      0.001638      0.002936
```

Strain 5 reversed is ε₅ = −1.5%.

```
point 1
DAV:  12    -0.129695896558E+04    0.65703E-06   -0.66599E-06  2456   0.984E-03
   1 F= -.12969590E+04 E0= -.12969590E+04  d E =-.101733E-66
  in kB      -0.39804    -0.44734    -0.62289    -0.06765    -0.16774     2.50838
  largest force 166.0 meV/Å
point 2
DAV:  12    -0.129697425936E+04   -0.10547E-06   -0.23511E-05  3288   0.130E-02
   1 F= -.12969743E+04 E0= -.12969743E+04  d E =-.156146E-63
  in kB      -0.20979    -0.28801    -0.52874     0.06311    -0.18768     0.93232
  largest force 16.5 meV/Å
point 3
DAV:   9    -0.129697482338E+04   -0.22537E-05   -0.25830E-05  3488   0.135E-02
   1 F= -.12969748E+04 E0= -.12969748E+04  d E =-.686118E-51
  in kB      -0.23779    -0.29919    -0.55570     0.04101    -0.17666     0.78186
  largest force 4.7 meV/Å
point 4
DAV:   7    -0.129697488564E+04   -0.23023E-05   -0.49179E-06  1976   0.108E-02
   1 F= -.12969749E+04 E0= -.12969749E+04  d E =-.527362E-47
  in kB      -0.25478    -0.31811    -0.56162     0.03178    -0.15975     0.87499
  largest force 5.8 meV/Å
point 5
DAV:  14    -0.129694451625E+04   -0.28467E-05   -0.16796E-05  3176   0.120E-02
   1 F= -.12969445E+04 E0= -.12969445E+04  d E =-.207427E-41
  in kB      -0.52606    -0.69982    -0.59616    -0.14457     0.08369     2.18578
  largest force 60.6 meV/Å
point 6
DAV:  14    -0.129697448247E+04   -0.23826E-05   -0.11313E-05  2544   0.117E-02
   1 F= -.12969745E+04 E0= -.12969745E+04  d E =-.534972E-43
  in kB      -0.28087    -0.35877    -0.57512     0.01186    -0.13531     1.00306
  largest force 7.6 meV/Å
point 7
DAV:  14    -0.129697486410E+04   -0.39647E-07   -0.30099E-07  1632   0.309E-03
   1 F= -.12969749E+04 E0= -.12969749E+04  d E =-.111449E-41
  in kB      -0.26193    -0.33218    -0.56864     0.02488    -0.15601     0.91963
  largest force 3.4 meV/Å
point 8
DAV:  14    -0.129697492630E+04   -0.72396E-08   -0.11035E-07  1536   0.172E-03
   1 F= -.12969749E+04 E0= -.12969749E+04  d E =-.186272E-40
  in kB      -0.27159    -0.34029    -0.57437     0.01678    -0.14906     0.91420
  largest force 2.7 meV/Å
point 9
DAV:  14    -0.129697502802E+04   -0.22774E-07   -0.22411E-07  1536   0.276E-03
   1 F= -.12969750E+04 E0= -.12969750E+04  d E =-.490910E-40
  in kB      -0.27843    -0.34168    -0.58746    -0.00101    -0.13580     0.88376
  largest force 2.4 meV/Å
point 10
DAV:  14    -0.129697510242E+04   -0.35776E-07   -0.30481E-07  1568   0.269E-03
   1 F= -.12969751E+04 E0= -.12969751E+04  d E =-.592907E-40
  in kB      -0.28527    -0.34861    -0.59956    -0.01487    -0.12455     0.83313
  largest force 3.6 meV/Å
point 11
DAV:  14    -0.129697510152E+04   -0.34037E-07   -0.38189E-07  1584   0.269E-03
   1 F= -.12969751E+04 E0= -.12969751E+04  d E =-.468585E-40
  in kB      -0.29777    -0.36442    -0.61000    -0.02702    -0.11850     0.76180
  largest force 3.5 meV/Å
point 12
DAV:  14    -0.129697478084E+04   -0.14683E-06   -0.11134E-06  1632   0.497E-03
   1 F= -.12969748E+04 E0= -.12969748E+04  d E =-.190789E-40
  in kB      -0.30744    -0.39623    -0.61385    -0.04296    -0.11502     0.65437
  largest force 4.2 meV/Å
point 13
DAV:  14    -0.129697478097E+04   -0.15789E-08   -0.51734E-09  1536   0.385E-04
   1 F= -.12969748E+04 E0= -.12969748E+04  d E =-.205187E-40
  in kB      -0.30599    -0.39571    -0.61253    -0.04280    -0.11520     0.65458
  largest force 3.4 meV/Å
```

The last point's cell, positions and forces are:

```
  volume of cell :     2054.19
      direct lattice vectors                 reciprocal lattice vectors
    11.715231000 -0.005313700 -0.088120900     0.085601767  0.040742762  0.029822423
    -5.169842600 10.833673800  0.038691400     0.000246650  0.092325266  0.027223641
    -3.377493200 -4.771958200 16.214045900     0.000464644  0.000001116  0.061772038

 POSITION                                       TOTAL-FORCE (eV/Angst)
 -----------------------------------------------------------------------------------
     -0.22176      1.65980     15.63914        -0.000305     -0.000173     -0.000169
      1.08857      1.72369      9.10386        -0.001198      0.000299      0.002407
      1.60239      4.05949      7.70059         0.000230     -0.000381      0.000015
      3.00060      4.25207      1.17351         0.000842      0.000065      0.003212
      5.02161     -1.71578      9.91791        -0.001418     -0.002010      0.001219
      3.94029      4.49982     11.95674         0.000497      0.000606     -0.001860
     -0.94145      0.59071      2.17578        -0.000049     -0.000428     -0.003312
      6.63896      2.78294      5.88069         0.000689      0.001665     -0.000251
      2.07519      8.99184      5.22646        -0.000302     -0.000602     -0.000291
     -2.27178      8.78547      0.34639         0.001101      0.000262     -0.000173
     -3.12411     -1.99124     15.42986        -0.002170     -0.001194     -0.001901
     -4.46755      2.48372     10.34285        -0.000503      0.000135      0.000786
      6.63752      0.57574      1.73578        -0.000913     -0.001081     -0.000320
     -0.18543      4.50152      5.52775        -0.000168      0.000225     -0.001227
      5.71382      6.87637      3.76341         0.000342     -0.000423     -0.001229
      9.04370     -1.89103     10.10843         0.000650     -0.001998     -0.001262
      4.94864      0.43333     13.96268         0.000287      0.000637     -0.000641
      5.50911     -3.95232     13.35504         0.000065     -0.000794      0.000210
     -3.91892      6.39979      8.46144         0.001480     -0.000275      0.000455
     -2.73743      4.95315      2.13967        -0.000006     -0.000908     -0.000156
      1.06777      3.47362     15.66982        -0.000019      0.000343     -0.000173
      1.85340      6.38831     10.50472        -0.000106     -0.001227     -0.000087
     -3.33477      5.93669      5.24063        -0.000719     -0.000023     -0.000647
      8.91104      0.97051      4.62424        -0.001019      0.000202     -0.002099
      3.69901      1.10023      0.29900        -0.000976      0.000308      0.000393
     -0.52214      7.65617      3.18751        -0.000096      0.001440      0.000024
     -3.90379      1.14171     15.81503        -0.000204     -0.000522      0.000038
      7.29745     -0.00264      8.02446        -0.001179     -0.001275     -0.000084
     -5.68660      6.91061     11.16989         0.000734      0.000647      0.000187
     -1.56200      4.80074     15.15034        -0.001059     -0.000772      0.000117
      2.91929      5.41371      4.61183        -0.000844      0.001404     -0.000982
      5.98530      3.63598      2.78035        -0.000100      0.000172      0.000854
     -0.78437     -0.97689     13.54727        -0.000334     -0.000903      0.000964
      4.80057      0.32906      4.66211        -0.000881      0.000372      0.000672
      3.01179     -1.97044     12.77333         0.000446      0.000220      0.000813
      0.12015      3.52952      2.49039        -0.000803     -0.000289     -0.000685
      5.20519      4.31102      8.34473        -0.001617      0.001409      0.000915
      3.67011      8.80570      2.19213        -0.000331     -0.000822     -0.000434
     -5.07903      3.59222     13.37681        -0.000661      0.000321     -0.000429
      7.10795     -1.18442     12.46172         0.000382     -0.002258      0.000367
      2.96005      5.60623     15.09803        -0.000030      0.000525     -0.000926
      5.12085      8.40148      6.77437         0.000189     -0.001230     -0.001354
     -2.31601      3.44421      7.75313        -0.000991      0.000141     -0.000059
      8.78440      2.40201      0.03784         0.000002     -0.000749     -0.000180
     -3.97086      9.28192      3.00163         0.000369      0.000667      0.000280
     -0.01967      7.31645      7.15829        -0.001445     -0.001203      0.000372
      1.12221      2.90034     12.76748         0.000063      0.001720     -0.001221
      4.14255      1.36931     10.80113         0.001593     -0.001139      0.001444
      0.88919      1.25464      5.50428         0.000760      0.000658      0.001998
     -2.21170      5.29791     11.26415         0.001125      0.001850      0.000445
      2.13840     -1.34884      8.42863        -0.000672      0.001116      0.000816
     -1.64444      1.06828     10.61497         0.001959     -0.001362     -0.001440
      6.75375      6.66239      0.23215        -0.000154      0.000160     -0.000062
      3.11431      2.77113      2.78728        -0.000113      0.000175      0.001656
      1.05277     -0.33546     15.74589         0.002944      0.000202      0.000030
      2.72111      5.92446      7.62922        -0.000787      0.000555     -0.001128
      1.89614      6.15319      1.42309         0.000588      0.002284      0.001493
     -2.17390      8.82299      5.20679        -0.000572      0.000198     -0.001030
     -1.64265      1.88466     13.85742         0.000332     -0.000416      0.000471
      1.33131      0.28135     10.76243         0.002151      0.001084      0.002329
      2.71179      2.06283      7.65006         0.002808      0.001390     -0.000007
      0.18144      3.72951      9.47625         0.000538      0.000874      0.001476
     -3.82776      6.41287     13.27597        -0.001067      0.000525     -0.000387
     -1.44621      0.54557      7.27567         0.000652     -0.000398     -0.000253
 -----------------------------------------------------------------------------------
    total drift:                               -0.001527      0.001433      0.004101
```

Strain 6 is ε₆ = 1.5%.

```
point 1
DAV:  13    -0.129695940041E+04   -0.70839E-07   -0.11078E-05  2688   0.155E-02
   1 F= -.12969594E+04 E0= -.12969594E+04  d E =-.106190E-69
  in kB      -0.09460    -0.24063    -0.02924    -2.43209     0.07857     0.02529
  largest force 120.6 meV/Å
point 2
DAV:   9    -0.129697203529E+04    0.18391E-05   -0.78373E-06  2336   0.154E-02
   1 F= -.12969720E+04 E0= -.12969720E+04  d E =-.144174E-59
  in kB      -0.30733    -0.37892    -0.00246    -1.05613    -0.09619    -0.11967
  largest force 11.9 meV/Å
point 3
DAV:   9    -0.129697227089E+04   -0.23160E-05   -0.23581E-05  3432   0.119E-02
   1 F= -.12969723E+04 E0= -.12969723E+04  d E =-.243627E-56
  in kB      -0.24930    -0.36245     0.01405    -1.11367    -0.07164    -0.08910
  largest force 6.6 meV/Å
point 4
DAV:   7    -0.129697231216E+04   -0.13241E-05   -0.56852E-06  2120   0.104E-02
   1 F= -.12969723E+04 E0= -.12969723E+04  d E =-.322108E-55
  in kB      -0.28473    -0.40611    -0.00475    -1.10274    -0.08329    -0.09296
  largest force 8.6 meV/Å
point 5
DAV:  14    -0.129697141479E+04   -0.10418E-06   -0.61142E-07  1632   0.409E-03
   1 F= -.12969714E+04 E0= -.12969714E+04  d E =-.394010E-53
  in kB      -0.34205    -0.42676    -0.02862    -1.05387    -0.09063    -0.13153
  largest force 25.2 meV/Å
point 6
DAV:  14    -0.129697222937E+04   -0.71144E-07   -0.44218E-07  1632   0.376E-03
   1 F= -.12969722E+04 E0= -.12969722E+04  d E =-.728720E-51
  in kB      -0.28831    -0.38915     0.01610    -1.06987    -0.09153    -0.10210
  largest force 7.1 meV/Å
point 7
DAV:  14    -0.129697229371E+04   -0.75233E-08   -0.10373E-07  1536   0.149E-03
   1 F= -.12969723E+04 E0= -.12969723E+04  d E =-.447765E-48
  in kB      -0.28023    -0.38373     0.01944    -1.06676    -0.09037    -0.09458
  largest force 3.5 meV/Å
point 8
DAV:  14    -0.129697238131E+04   -0.63956E-08   -0.15003E-07  1536   0.195E-03
   1 F= -.12969724E+04 E0= -.12969724E+04  d E =-.440611E-45
  in kB      -0.25919    -0.36720     0.01943    -1.08735    -0.09039    -0.08317
  largest force 1.7 meV/Å
point 9
DAV:  14    -0.129697238133E+04    0.17535E-08   -0.64881E-09  1488   0.416E-04
   1 F= -.12969724E+04 E0= -.12969724E+04  d E =-.229231E-42
  in kB      -0.25983    -0.36800     0.01852    -1.08734    -0.09053    -0.08307
  largest force 2.5 meV/Å
```

The last point's cell, positions and forces are:

```
  volume of cell :     2054.19
      direct lattice vectors                 reciprocal lattice vectors
    11.715189200  0.082550500 -0.000256700     0.085077314  0.040104681  0.029180410
    -5.088590600 10.794900000 -0.000082400    -0.000650003  0.092330141  0.027221791
    -3.291860700 -4.796378700 16.189625400     0.000001346  0.000001106  0.061768553

 POSITION                                       TOTAL-FORCE (eV/Angst)
 -----------------------------------------------------------------------------------
     -0.08399      1.66668     15.61829         0.000105     -0.000547      0.000129
      1.31793      1.83809      9.22686         0.000173      0.000547      0.000525
      1.69507      4.08924      7.65943         0.000167     -0.000216     -0.000128
      3.09088      4.32028      1.23283         0.001767      0.001296      0.001133
      5.06241     -1.71249      9.98173        -0.000166     -0.000601     -0.000234
      4.08631      4.50028     11.95012        -0.000029     -0.000086      0.000033
     -0.93990      0.57865      2.10901         0.000011      0.000067     -0.000014
      6.69216      2.82616      5.94113        -0.000246      0.000412      0.001087
      2.15154      8.99493      5.23558         0.000222      0.000035     -0.000213
     -2.21313      8.76820      0.32897        -0.000023     -0.000243      0.000228
     -3.01977     -2.05100     15.37336        -0.000188     -0.000125      0.000006
     -4.33785      2.45144     10.30780         0.000810      0.000185      0.000236
      6.62954      0.62329      1.78184        -0.000634     -0.000552     -0.000642
     -0.11890      4.50668      5.51613        -0.000017      0.000261     -0.000564
      5.78872      6.90703      3.77307        -0.000032     -0.000117     -0.000195
      9.11632     -1.84799     10.11711         0.000025     -0.000095     -0.000628
      5.09558      0.43267     14.01467         0.000036      0.000151      0.000602
      0.49285      6.84285     13.40117         0.000073     -0.000187     -0.000001
     -3.81294      6.37959      8.43559        -0.000182      0.000399      0.000146
     -2.68225      4.92377      2.11969         0.000432     -0.000061     -0.000015
      1.20229      3.48163     15.66084        -0.000038      0.000181     -0.000025
      1.97624      6.37160     10.49536        -0.000084     -0.000035     -0.000114
     -3.25880      5.93339      5.21438         0.000112      0.000210     -0.000001
      8.94719      1.00408      4.66920         0.000333     -0.000003     -0.000397
      3.67239      1.13832      0.35731         0.000219     -0.000367     -0.000021
     -0.46493      7.67125      3.18696        -0.000140     -0.000270     -0.000122
     -3.77028      1.09285     15.77777        -0.000179      0.000143      0.000084
      7.33268      0.04004      8.07862         0.000034      0.000015     -0.000053
     -5.56902      6.85744     11.15542        -0.000014      0.000029     -0.000112
     -1.44863      4.79044     15.15695        -0.000164      0.000051     -0.000001
      2.95849      5.49735      4.59529        -0.000131     -0.000155     -0.000008
      6.05265      3.67059      2.85167        -0.000589      0.000062     -0.000344
     -0.65876     -0.97201     13.56132         0.000374      0.000862     -0.000435
      4.82007      0.36417      4.71585        -0.000449     -0.000190     -0.000325
      3.10284     -1.96267     12.83767        -0.000048     -0.000523      0.000035
      0.17540      3.50245      2.47655        -0.000638      0.000096      0.000202
      5.27511      4.36372      8.41202         0.000036      0.000349      0.000367
      3.73250      8.83296      2.20485        -0.000023      0.000191     -0.000045
     -4.92851      3.56516     13.34350         0.000254      0.000108      0.000340
      7.22148     -1.21905     12.51303         0.000373     -0.000157      0.000067
      3.12274      5.59777     15.10606         0.000060     -0.000049      0.000106
      5.23756      8.40622      6.78450        -0.000039      0.000098      0.000074
     -2.26158      3.40337      7.71840        -0.000095      0.000243     -0.000075
      8.80051      2.46408      0.09936         0.000251     -0.000152     -0.000047
     -3.91500      9.25478      2.98496        -0.000199      0.000139     -0.000193
      0.03978      7.31562      7.16737         0.000080     -0.000228     -0.000133
      1.21450      2.99213     12.75519        -0.000480     -0.000430      0.000216
      4.32315      1.36375     10.88930         0.000200     -0.000145      0.000423
      0.95970      1.26203      5.56899        -0.000144      0.000244     -0.000025
     -2.08729      5.30030     11.25352        -0.000155     -0.000300      0.000175
      2.15025     -1.30902      8.49281        -0.000288     -0.000012      0.000142
     -1.51178      1.01536     10.56088         0.000134      0.000066     -0.000258
      6.79569      6.70092      0.28389         0.000181      0.000000      0.000238
      3.16068      2.82617      2.83574        -0.000122     -0.000173     -0.000599
      1.19439     -0.32562     15.75199        -0.001385     -0.000426     -0.000015
      2.79677      5.96253      7.61085        -0.000234      0.000313     -0.000010
      1.94539      6.19782      1.42361        -0.000167     -0.000963     -0.000412
     -2.12348      8.83594      5.19879         0.000326     -0.000140      0.000230
     -1.51258      1.88489     13.84215        -0.000017      0.000035     -0.000065
      1.47295      0.34815     10.83823         0.000132      0.000257     -0.000215
      2.83752      2.10923      7.67388         0.000097      0.000730     -0.000128
      0.28058      3.78184      9.44502         0.000211      0.000277      0.000086
     -3.70635      6.39837     13.26386         0.000215     -0.000300      0.000004
     -1.44363      0.49863      7.22457        -0.000102     -0.000206     -0.000101
 -----------------------------------------------------------------------------------
    total drift:                               -0.000418     -0.001230     -0.004799
```

Strain 6 reversed is ε₆ = −1.5%.

```
point 1
DAV:  12    -0.129695982545E+04    0.34303E-06   -0.49215E-06  2176   0.965E-03
   1 F= -.12969598E+04 E0= -.12969598E+04  d E =-.158776E-64
  in kB      -0.35647    -0.17254    -0.48411     2.41717    -0.03741    -0.07848
  largest force 124.2 meV/Å
point 2
DAV:   9    -0.129697232498E+04    0.25854E-05   -0.91235E-06  2536   0.133E-02
   1 F= -.12969723E+04 E0= -.12969723E+04  d E =-.119219E-51
  in kB      -0.23654    -0.12813    -0.58347     1.05731     0.11249     0.06735
  largest force 14.8 meV/Å
point 3
DAV:   9    -0.129697249256E+04   -0.58250E-06   -0.60464E-06  1960   0.945E-03
   1 F= -.12969725E+04 E0= -.12969725E+04  d E =-.798938E-49
  in kB      -0.30258    -0.14180    -0.55709     1.11408     0.09212     0.03966
  largest force 7.0 meV/Å
point 4
DAV:   7    -0.129697253318E+04   -0.39903E-06   -0.21458E-06  1888   0.767E-03
   1 F= -.12969725E+04 E0= -.12969725E+04  d E =-.201312E-47
  in kB      -0.29455    -0.13183    -0.58479     1.11412     0.11703     0.02983
  largest force 3.7 meV/Å
point 5
DAV:  14    -0.129697254338E+04   -0.14072E-07   -0.20488E-07  1536   0.262E-03
   1 F= -.12969725E+04 E0= -.12969725E+04  d E =-.738898E-46
  in kB      -0.27345    -0.12382    -0.58927     1.09209     0.13247     0.00295
  largest force 3.4 meV/Å
point 6
DAV:  14    -0.129697259366E+04    0.31068E-08   -0.92964E-08  1536   0.164E-03
   1 F= -.12969726E+04 E0= -.12969726E+04  d E =-.129310E-44
  in kB      -0.27685    -0.13204    -0.59006     1.07143     0.13209    -0.00326
  largest force 2.5 meV/Å
point 7
DAV:  14    -0.129697263978E+04   -0.11132E-08   -0.78091E-08  1536   0.143E-03
   1 F= -.12969726E+04 E0= -.12969726E+04  d E =-.106194E-43
  in kB      -0.28732    -0.13618    -0.57703     1.07426     0.11884     0.00682
  largest force 2.9 meV/Å
point 8
DAV:  14    -0.129697263979E+04    0.14988E-08   -0.32442E-09  1512   0.321E-04
   1 F= -.12969726E+04 E0= -.12969726E+04  d E =-.936165E-43
  in kB      -0.28777    -0.13641    -0.57720     1.07438     0.11905     0.00681
  largest force 2.6 meV/Å
```

The last point's cell, positions and forces are:

```
  volume of cell :     2054.19
      direct lattice vectors                 reciprocal lattice vectors
    11.715269000 -0.093177900 -0.000256700     0.085688489  0.041385425  0.029180410
    -5.251095800 10.872447600 -0.000082400     0.000734953  0.092330779  0.027221792
    -3.220281300 -4.747537700 16.189625400     0.000001362  0.000001126  0.061768553

 POSITION                                       TOTAL-FORCE (eV/Angst)
 -----------------------------------------------------------------------------------
     -0.12480      1.65357     15.62585         0.000028     -0.000254     -0.000002
      1.25258      1.77197      9.19344        -0.001421     -0.001874     -0.001069
      1.61574      4.05850      7.68485         0.000148     -0.000072      0.000395
      3.02368      4.25837      1.23353        -0.000053     -0.000255     -0.000172
      5.08058     -1.80927      9.98696         0.000039      0.000375      0.000343
      4.02830      4.45580     11.91795         0.000129     -0.000052     -0.000089
     -0.91720      0.57867      2.15074        -0.000242      0.000229     -0.000022
      6.65537      2.76695      5.94985        -0.000003      0.000044     -0.000551
      2.01527      8.96902      5.22974         0.000374      0.000135      0.000010
     -2.30395      8.80150      0.32545        -0.000407      0.000226     -0.000326
     -3.05539     -1.96309     15.37949        -0.000297      0.000023     -0.000238
     -4.38499      2.48528     10.30726        -0.000403     -0.000079      0.000382
      6.61459      0.48968      1.80661         0.000307      0.000197      0.000018
     -0.19905      4.48177      5.52464         0.000145     -0.000205      0.000045
      5.69815      6.82465      3.75685        -0.000053     -0.000066      0.000120
      9.16215     -1.99021     10.16460        -0.000090      0.000190      0.000786
      5.07777      0.41107     14.00419        -0.000171      0.000127     -0.000444
      0.37707      6.86355     13.40391        -0.000039      0.000426      0.000333
     -3.84174      6.42312      8.44055         0.000090      0.000121     -0.000017
     -2.76146      4.95267      2.10918        -0.000181     -0.000396      0.000174
      1.15676      3.47016     15.66553        -0.000056      0.000569     -0.000004
      1.89025      6.34890     10.52026         0.000054      0.000160     -0.000124
     -3.37171      5.94149      5.20211         0.000346      0.000075     -0.000258
      8.91175      0.92718      4.66970         0.000457     -0.000833      0.000184
      3.70129      1.09143      0.33402        -0.000183      0.000192      0.000339
     -0.55007      7.69952      3.17612        -0.000201      0.000122     -0.000325
     -3.81454      1.16936     15.79517        -0.000065     -0.000088     -0.000324
      7.33572     -0.11234      8.08906         0.000369     -0.000194      0.000316
     -5.60523      6.98729     11.14189         0.000201     -0.000314      0.000157
     -1.50238      4.77738     15.15632        -0.000282      0.000558      0.000167
      2.89105      5.41285      4.61697        -0.000059      0.000262     -0.000411
      5.98083      3.56989      2.84452         0.000228      0.000191     -0.000032
     -0.68453     -0.97538     13.54881         0.000141     -0.000080     -0.000025
      4.82212      0.30336      4.73778        -0.000108      0.000209     -0.000106
      3.12907     -1.98801     12.84797        -0.000066      0.000259      0.000141
      0.10389      3.52549      2.47793         0.000165     -0.000288     -0.000108
      5.20609      4.31886      8.42139         0.000217     -0.000575     -0.000485
      3.61723      8.76469      2.21743        -0.000167      0.000202     -0.000144
     -5.02462      3.61198     13.32631         0.000418      0.000092      0.000025
      7.21353     -1.24954     12.50219        -0.000395     -0.000031     -0.000134
      3.04035      5.59502     15.08930        -0.000392     -0.000026     -0.000007
      5.10888      8.38289      6.74927        -0.000106     -0.000308     -0.000320
     -2.31960      3.45655      7.75530        -0.000136     -0.000381     -0.000337
      8.75505      2.29903      0.12036        -0.000213      0.000015      0.000137
     -3.99387      9.34577      2.98094        -0.000322     -0.000399      0.000062
     -0.06010      7.28161      7.17306        -0.000338     -0.000204      0.000138
      1.20181      2.91148     12.76362         0.000105      0.000201     -0.000233
      4.26759      1.29372     10.85968         0.000199      0.000112      0.000103
      0.91603      1.26675      5.53162         0.000497     -0.000835      0.000026
     -2.13415      5.35886     11.25464         0.000314      0.000095      0.000275
      2.21930     -1.33733      8.44408        -0.000391      0.000135      0.000445
     -1.54895      1.05933     10.57466         0.000098     -0.000347      0.000591
      6.69173      6.63179      0.29082         0.000384     -0.000213     -0.000291
      3.11380      2.75165      2.82071         0.000456     -0.000157      0.000374
      1.17572     -0.32827     15.73498         0.000785      0.000077      0.000018
      2.70953      5.93257      7.62514        -0.000152     -0.000081     -0.000043
      1.85368      6.12544      1.44507        -0.000087      0.000660      0.000286
     -2.22467      8.84074      5.19627         0.000133      0.000322      0.000102
     -1.54570      1.87855     13.84637         0.000113      0.000223     -0.000040
      1.44670      0.27863     10.79664         0.000441     -0.000059      0.000169
      2.77722      2.08895      7.65093         0.000805      0.000008      0.000192
      0.22574      3.72333      9.48547        -0.000524      0.001241      0.000393
     -3.78022      6.43791     13.26276        -0.000267      0.000324     -0.000278
     -1.47294      0.54678      7.22407        -0.000320      0.000272     -0.000286
 -----------------------------------------------------------------------------------
    total drift:                                0.000210     -0.000090     -0.004575
```

### From the stresses to their changes

With a finite basis, VASP's normal stresses carry an offset, which its energies don't, and which falls as one over the volume. It can be read from any strain that changes the volume, provided that both its cells settled and stayed in the same state. Between the two signs, Simpson's rule gives the work per volume as (σ₊ + 4σ₀ + σ₋)·ε/3, and the excess of that over the rise in energy per volume, divided by the change in relative volume, is the offset.

| strain | work (MPa) | rise in energy (MPa) | change in relative volume | offset (GPa) |
| --- | --- | --- | --- | --- |
| 1 | 0.54 | -0.12 | 0.020 | 0.033 |
| 2 | 0.50 | -0.15 | 0.020 | 0.032 |
| 3 | 0.44 | -0.19 | 0.020 | 0.032 |

Their median, 0.032 GPa, times the unstrained volume over the cell's own, is taken off every normal stress from here on. The values span 0.001 GPa. That leaves the unstrained cell with a stress of -0.002 -0.004 -0.004 -0.003 0.002 0.001 GPa.

Strain 1. Less the offset, the relaxed stress is 0.241 0.103 0.107 0.003 0.003 0.000 GPa, and the opposite strain's -0.264 -0.118 -0.123 -0.010 0.001 0.004. Half their difference is 0.252 0.110 0.115 0.006 0.001 -0.002 GPa. From the first points, with the atoms clamped, it is 0.483 0.203 0.204 -0.003 -0.013 -0.010 GPa. The atoms relaxed away from where the strain put them. Taking half the difference between the two signs, the root mean square and the largest shift of each element are, in mÅ: O 26.8 and 38.2; K 20.5 and 39.0; Ca 2.3 and 2.3; Br 20.3 and 36.3; Pb 18.4 and 33.1.

Strain 2. Less the offset, the relaxed stress is 0.102 0.237 0.131 0.013 0.002 0.007 GPa, and the opposite strain's -0.118 -0.268 -0.149 -0.021 0.006 -0.008. Half their difference is 0.110 0.253 0.140 0.017 -0.002 0.007 GPa. From the first points, with the atoms clamped, it is 0.203 0.502 0.197 0.005 -0.013 0.001 GPa. The atoms relaxed away from where the strain put them. Taking half the difference between the two signs, the root mean square and the largest shift of each element are, in mÅ: O 18.5 and 32.4; K 14.2 and 27.9; Ca 10.0 and 10.0; Br 21.0 and 40.7; Pb 19.9 and 29.1.

Strain 3. Less the offset, the relaxed stress is 0.108 0.131 0.280 0.018 -0.018 -0.019 GPa, and the opposite strain's -0.123 -0.150 -0.323 -0.027 0.024 0.021. Half their difference is 0.116 0.140 0.301 0.023 -0.021 -0.020 GPa. From the first points, with the atoms clamped, it is 0.203 0.196 0.492 0.006 -0.029 -0.016 GPa. The atoms relaxed away from where the strain put them. Taking half the difference between the two signs, the root mean square and the largest shift of each element are, in mÅ: O 26.8 and 39.5; K 13.9 and 31.5; Ca 6.7 and 6.7; Br 14.4 and 29.5; Pb 14.3 and 19.0.

Strain 4. Less the offset, the relaxed stress is 0.005 0.021 0.028 0.117 -0.013 0.014 GPa, and the opposite strain's -0.015 -0.032 -0.042 -0.129 0.018 -0.010. Half their difference is 0.010 0.027 0.035 0.123 -0.016 0.012 GPa. From the first points, with the atoms clamped, it is -0.004 0.008 0.008 0.234 -0.019 -0.006 GPa. The atoms relaxed away from where the strain put them. Taking half the difference between the two signs, the root mean square and the largest shift of each element are, in mÅ: O 36.0 and 65.3; K 23.3 and 53.4; Ca 6.2 and 6.2; Br 24.2 and 45.4; Pb 24.3 and 48.3.

Strain 5. Less the offset, the relaxed stress is -0.001 -0.006 -0.039 -0.020 0.095 0.007 GPa, and the opposite strain's -0.002 0.007 0.029 0.012 -0.065 0.004. Half their difference is 0.000 -0.006 -0.034 -0.016 0.080 0.002 GPa. From the first points, with the atoms clamped, it is -0.018 -0.020 -0.043 -0.019 0.254 -0.005 GPa. The atoms relaxed away from where the strain put them. Taking half the difference between the two signs, the root mean square and the largest shift of each element are, in mÅ: O 80.8 and 141.9; K 32.2 and 51.6; Ca 15.6 and 15.6; Br 32.1 and 69.8; Pb 34.7 and 57.9.

Strain 6. Less the offset, the relaxed stress is -0.006 0.004 -0.034 0.009 0.008 0.109 GPa, and the opposite strain's -0.004 -0.019 0.025 -0.012 -0.001 -0.107. Half their difference is -0.001 0.012 -0.030 0.010 0.004 0.108 GPa. From the first points, with the atoms clamped, it is -0.013 0.003 -0.023 -0.006 -0.005 0.242 GPa. The atoms relaxed away from where the strain put them. Taking half the difference between the two signs, the root mean square and the largest shift of each element are, in mÅ: O 20.3 and 34.5; K 21.9 and 39.2; Ca 5.1 and 5.1; Br 24.3 and 41.5; Pb 21.5 and 34.0.

### Checks

The energies give a second estimate of each strain's stiffness, ε·Cε/|ε|², which owes nothing to the stresses. It can be much noisier, since the number of plane waves changes in steps with the cell, and so is only a check against gross errors. The sag is the work done on a cell, by the trapezoid rule, less its rise in energy, as a mean over the two signs. It is near zero if the response is linear, and large if the atoms or electrons fell into another state.

| strain | stiffness from the stresses (GPa) | from the energies (GPa) | mean sag (meV/atom) | largest shift of an atom (mÅ) | largest stress that the fit misses (GPa) |
| --- | --- | --- | --- | --- | --- |
| 1 | 25.2 | 25.0 | 0.002 | 39.0 | 0.001 |
| 2 | 25.3 | 25.2 | 0.000 | 41.4 | 0.002 |
| 3 | 30.1 | 30.2 | 0.000 | 40.2 | 0.001 |
| 4 | 8.2 | 8.3 | -0.002 | 69.7 | 0.001 |
| 5 | 5.3 | 6.1 | -0.016 | 184.8 | 0.001 |
| 6 | 7.2 | 7.2 | 0.000 | 41.7 | 0.001 |

To test the k-mesh, strain 1's relaxed cells were calculated again on a 3×3×2 mesh, without relaxing further. Less the offset, the stress came out, in GPa, as:

```
strain 1          0.2404 0.1034 0.1073 0.0026 0.0030 -0.0008
strain 1 reversed -0.2639 -0.1173 -0.1229 -0.0099 0.0011 0.0035
```

Divided by the strain's smallest component, 1%, the change in half their difference moves a constant by at most 0.02 GPa.

To test the strain's size, strain 6 was repeated at half of it.

For ε₆ = 0.75%, the points were:

```
point 1
DAV:  12    -0.129697696499E+04    0.78318E-06   -0.10835E-05  2896   0.119E-02
   1 F= -.12969770E+04 E0= -.12969770E+04  d E =-.601786E-61
  in kB      -0.19884    -0.26710    -0.14308    -1.22082     0.05482     0.00261
  largest force 60.1 meV/Å
point 2
DAV:   8    -0.129698014267E+04    0.33953E-06   -0.12718E-05  2608   0.151E-02
   1 F= -.12969801E+04 E0= -.12969801E+04  d E =-.757931E-55
  in kB      -0.30750    -0.33790    -0.13308    -0.54211    -0.02650    -0.07151
  largest force 5.9 meV/Å
point 3
DAV:   7    -0.129698013044E+04   -0.10259E-06   -0.17441E-06  1848   0.787E-03
   1 F= -.12969801E+04 E0= -.12969801E+04  d E =-.559058E-50
  in kB      -0.29221    -0.35397    -0.15571    -0.60287    -0.00346    -0.04781
  largest force 2.2 meV/Å
point 4
DAV:   7    -0.129698011817E+04    0.11154E-05   -0.57168E-06  2288   0.943E-03
   1 F= -.12969801E+04 E0= -.12969801E+04  d E =-.167927E-46
  in kB      -0.27031    -0.34267    -0.14271    -0.59807    -0.00652    -0.02043
  largest force 11.5 meV/Å
point 5
DAV:  14    -0.129697058573E+04   -0.33782E-06   -0.33547E-06  1840   0.935E-03
   1 F= -.12969706E+04 E0= -.12969706E+04  d E =-.131915E-39
  in kB      -0.03497    -0.36032     0.02921    -0.52869    -0.04184     0.41226
  largest force 68.9 meV/Å
point 6
DAV:  14    -0.129697967243E+04   -0.37391E-07   -0.21525E-06  1728   0.657E-03
   1 F= -.12969797E+04 E0= -.12969797E+04  d E =-.286784E-39
  in kB      -0.20206    -0.28875    -0.06943    -0.53899    -0.05147     0.05766
  largest force 14.4 meV/Å
point 7
DAV:  14    -0.129698010734E+04   -0.10103E-06   -0.70150E-07  1632   0.376E-03
   1 F= -.12969801E+04 E0= -.12969801E+04  d E =-.206455E-38
  in kB      -0.25080    -0.32903    -0.11725    -0.57091    -0.01840     0.00038
  largest force 7.2 meV/Å
point 8
DAV:  14    -0.129698016620E+04   -0.37180E-08   -0.70033E-08  1536   0.127E-03
   1 F= -.12969802E+04 E0= -.12969802E+04  d E =-.319143E-38
  in kB      -0.26619    -0.33337    -0.11803    -0.56013    -0.02281    -0.01162
  largest force 4.0 meV/Å
point 9
DAV:  14    -0.129698020370E+04   -0.74360E-08   -0.18502E-07  1536   0.257E-03
   1 F= -.12969802E+04 E0= -.12969802E+04  d E =-.123974E-38
  in kB      -0.28503    -0.33173    -0.12386    -0.53365    -0.03998    -0.03492
  largest force 2.1 meV/Å
point 10
DAV:  14    -0.129698020373E+04    0.16662E-08   -0.45180E-09  1520   0.337E-04
   1 F= -.12969802E+04 E0= -.12969802E+04  d E =-.196037E-38
  in kB      -0.28491    -0.33210    -0.12371    -0.53364    -0.03999    -0.03470
  largest force 2.3 meV/Å
```

For ε₆ = −0.75%, the points were:

```
point 1
DAV:  12    -0.129697715481E+04    0.10338E-05   -0.71548E-06  2480   0.106E-02
   1 F= -.12969772E+04 E0= -.12969772E+04  d E =-.268380E-73
  in kB      -0.35313    -0.25586    -0.39208     1.20250    -0.00237    -0.05006
  largest force 61.2 meV/Å
point 2
DAV:   7    -0.129698024948E+04   -0.29505E-05   -0.25643E-05  3680   0.243E-02
   1 F= -.12969802E+04 E0= -.12969802E+04  d E =-.292388E-63
  in kB      -0.29756    -0.23354    -0.44436     0.52016     0.07311     0.02011
  largest force 6.6 meV/Å
point 3
DAV:   7    -0.129698027334E+04    0.29104E-08   -0.77143E-06  2400   0.109E-02
   1 F= -.12969803E+04 E0= -.12969803E+04  d E =-.220074E-55
  in kB      -0.30014    -0.20784    -0.43514     0.50810     0.07548     0.01060
  largest force 10.9 meV/Å
point 4
DAV:  14    -0.129696305953E+04   -0.18201E-06   -0.51390E-06  2024   0.905E-03
   1 F= -.12969631E+04 E0= -.12969631E+04  d E =-.693770E-47
  in kB      -0.63004    -0.13477    -0.54081     0.33823     0.11879    -0.13950
  largest force 89.2 meV/Å
point 5
DAV:  14    -0.129698012072E+04    0.98717E-06   -0.61438E-06  2208   0.122E-02
   1 F= -.12969801E+04 E0= -.12969801E+04  d E =-.517148E-42
  in kB      -0.31091    -0.19725    -0.43012     0.50653     0.07925    -0.01024
  largest force 8.8 meV/Å
point 6
DAV:  14    -0.129698012107E+04   -0.56971E-08   -0.12964E-07  1544   0.207E-03
   1 F= -.12969801E+04 E0= -.12969801E+04  d E =-.214717E-40
  in kB      -0.32505    -0.19312    -0.43757     0.52817     0.08075    -0.02342
  largest force 9.2 meV/Å
point 7
DAV:  14    -0.129698026304E+04   -0.17186E-07   -0.22136E-07  1584   0.246E-03
   1 F= -.12969803E+04 E0= -.12969803E+04  d E =-.156130E-39
  in kB      -0.31952    -0.20546    -0.43439     0.56015     0.07757    -0.01373
  largest force 5.3 meV/Å
point 8
DAV:  14    -0.129698032008E+04   -0.30996E-08   -0.10126E-07  1536   0.172E-03
   1 F= -.12969803E+04 E0= -.12969803E+04  d E =-.292340E-39
  in kB      -0.30602    -0.21279    -0.43211     0.54287     0.07718    -0.01086
  largest force 2.8 meV/Å
point 9
DAV:  14    -0.129698032009E+04    0.10914E-08   -0.71557E-09  1464   0.518E-04
   1 F= -.12969803E+04 E0= -.12969803E+04  d E =-.443806E-39
  in kB      -0.30664    -0.21343    -0.43295     0.54288     0.07725    -0.01119
  largest force 2.7 meV/Å
```

Less the offset, the relaxed stress is -0.004 0.001 -0.020 0.004 0.003 0.053 GPa, and the opposite strain's -0.002 -0.011 0.011 -0.008 0.001 -0.054. Half their difference is -0.001 0.006 -0.015 0.006 0.001 0.054 GPa. Doubled, that is -0.002 0.012 -0.031 0.012 0.002 0.108 GPa, against the whole strain's -0.001 0.012 -0.030 0.010 0.004 0.108. The difference has a part of 0.0005 GPa that is common to the three normal stresses, and at most 0.0021 GPa besides. The first is read as noise in the pressure, which any strain would have, and over a normal strain of 1% it is 0.05 GPa in a constant. The second holds noise as well as any curvature, and over the whole strain's smallest component, 1.5%, it is 0.14 GPa.

### The tensor

A least-squares fit of a tensor with the crystal's symmetry to all these stresses has 15 to spare. It leaves at most 0.16 GPa unexplained in a constant, and a standard deviation of 0.08 GPa. With the atoms relaxed it is, in GPa:

```
    25.2     11.0     11.5      0.7      0.1     -0.1
    11.0     25.3     14.0      1.8     -0.4      0.8
    11.5     14.0     30.1      2.3     -2.2     -2.0
     0.7      1.8      2.3      8.2     -1.0      0.7
     0.1     -0.4     -2.2     -1.0      5.3      0.2
    -0.1      0.8     -2.0      0.7      0.2      7.2
```

With the atoms clamped it is:

```
    48.3     20.3     20.4     -0.3     -1.2     -0.9
    20.3     50.2     19.6      0.5     -1.3      0.2
    20.4     19.6     49.2      0.6     -2.9     -1.5
    -0.3      0.5      0.6     15.6     -1.3     -0.4
    -1.2     -1.3     -2.9     -1.3     16.9     -0.3
    -0.9      0.2     -1.5     -0.4     -0.3     16.2
```

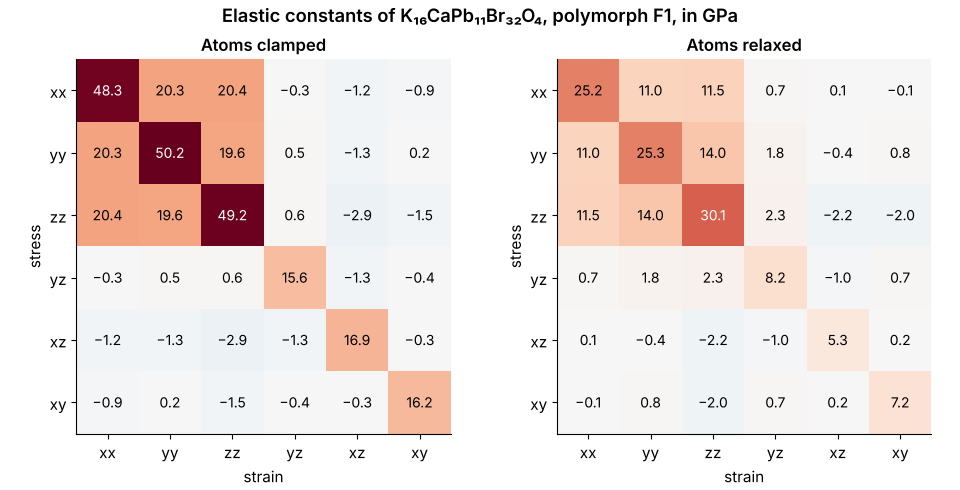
The elastic constants of polymorph F1 in GPa, with the atoms carried along by the strain (left) and after they relax (right). The atoms' own relaxation lowers the six diagonal constants by 39 to 68%.

The error bar of a constant is taken as the root of the summed squares of the fit's scatter, the change with the mesh and the change with the size of the strain, which is √(0.08² + 0.02² + 0.14²) = 0.16 GPa. A constant with an index of 1, 2 or 3 also has the noise in the pressure, which makes √(0.16² + 0.05²) = 0.17 GPa. It covers those alone, as far as the runs here test them. It leaves out the cutoff, the Fourier grids, the limit on forces, the stress left in the unstrained cell, the functional's error and the effect of temperature.

A crystal is mechanically stable if every strain costs energy, which needs all six eigenvalues to be positive in Kelvin's form, where each shear's row and column is multiplied by √2. They are 9.3, 11.0, 13.9, 17.5, 18.2 and 52.2 GPa. It is mechanically stable, since the tensor's least eigenvalue is 9.3 GPa, for a strain in the proportions ε₁ = −0.07, ε₂ = −0.18, ε₃ = 0.25, ε₄ = 0.21, ε₅ = 1, ε₆ = 0.1. This tests uniform strains only. The atoms relax within each strained cell's own size and symmetry, so an unstable vibration need not show.

A strain moves atoms by up to 0.18 Å, so the softer constants may depend on the strain's size.

### A polycrystal's moduli

The compliance is the tensor's inverse. In 1/TPa it is:

```
   52.62   -15.67   -13.56     2.27    -6.68    -1.19
  -15.67    59.55   -22.55    -4.71    -5.64   -12.11
  -13.56   -22.55    51.87    -8.04    17.87    16.79
    2.27    -4.71    -8.04   129.32    22.18   -15.73
   -6.68    -5.64    17.87    22.18   198.49    -2.46
   -1.19   -12.11    16.79   -15.73    -2.46   146.37
```

Voigt's bound gives every grain the same strain. With A = C₁₁ + C₂₂ + C₃₃ = 80.6, B = C₁₂ + C₁₃ + C₂₃ = 36.6 and D = C₄₄ + C₅₅ + C₆₆ = 20.8 GPa, the bulk modulus is (A + 2B)/9 = 17.1 GPa and the shear modulus (A − B + 3D)/15 = 7.1 GPa. Reuss's bound gives every grain the same stress. The same sums of the compliance are A′ = 164.04, B′ = -51.78 and D′ = 474.18 per TPa, so the bulk modulus is 1/(A′ + 2B′) = 16.5 GPa and the shear modulus 15/(4A′ − 4B′ + 3D′) = 6.6 GPa.

Hill's means of the two bounds are K = 16.8 GPa and G = 6.8 GPa. Young's modulus is then 9KG/(3K + G) = 18.0 GPa, and Poisson's ratio (3K − 2G)/(6K + 2G) = 0.321. The universal index of anisotropy comes from the ratios of the bounds, as 5 × 7.089/6.562 + 17.086/16.534 − 6 = 0.43, where an isotropic solid has 0.

Pugh's ratio K/G is 2.46. The larger it is, the more easily the crystal shears for its resistance to compression.

### How it depends on direction

Written with four indices, C_ijkl is the entry of Voigt's matrix, and S_ijkl is that of the compliance above, halved for each of its two pairs of indices that is a shear. Along a unit vector n, Young's modulus is 1/(S_ijkl n_i n_j n_k n_l), and the linear compressibility, by which a pressure shortens that direction, is S_ijkk n_i n_j. The shear modulus and Poisson's ratio also depend on a second direction at right angles, so the table has their ranges. The squares of the three sound speeds are the eigenvalues of C_ijkl n_j n_l over the density. The directions are those of the conventional cell.

| direction | Young's modulus (GPa) | linear compressibility (1/TPa) | shear modulus (GPa) | Poisson's ratio | sound speeds (km/s) |
| --- | --- | --- | --- | --- | --- |
| [1 0 0] | 19.0 | 23.39 | 5.0 to 6.8 | 0.25 to 0.31 | 1.09, 1.27, 2.37 |
| [0 1 0] | 15.0 | 20.36 | 7.0 to 8.7 | 0.28 to 0.42 | 1.25, 1.41, 2.33 |
| [0 0 1] | 18.1 | 18.40 | 5.0 to 8.0 | 0.17 to 0.49 | 1.07, 1.34, 2.51 |
| [1 1 0] | 20.0 | 23.43 | 6.0 to 6.5 | 0.25 to 0.28 | 1.19, 1.23, 2.42 |
| [1 −1 0] | 16.9 | 21.20 | 6.3 to 6.6 | 0.23 to 0.41 | 1.21, 1.28, 2.36 |
| [1 0 1] | 15.2 | 21.66 | 6.2 to 7.5 | 0.21 to 0.46 | 1.20, 1.34, 2.35 |
| [1 0 −1] | 14.5 | 18.80 | 6.5 to 8.6 | 0.30 to 0.43 | 1.21, 1.38, 2.39 |
| [0 1 1] | 23.4 | 12.47 | 5.5 to 6.0 | 0.29 to 0.42 | 1.12, 1.18, 2.74 |
| [0 1 −1] | 18.6 | 23.81 | 5.6 to 6.2 | 0.21 to 0.34 | 1.15, 1.21, 2.37 |
| [1 1 1] | 18.0 | 14.54 | 6.1 to 7.6 | 0.35 to 0.38 | 1.18, 1.33, 2.63 |
| [1 1 −1] | 15.0 | 23.06 | 6.4 to 8.1 | 0.28 to 0.37 | 1.21, 1.36, 2.29 |
| [1 −1 1] | 18.6 | 24.30 | 5.2 to 6.6 | 0.10 to 0.44 | 1.09, 1.22, 2.37 |
| [1 −1 −1] | 16.8 | 15.81 | 5.6 to 8.7 | 0.19 to 0.54 | 1.11, 1.38, 2.53 |

Over all directions, given as Cartesian unit vectors, Young's modulus runs from 12.9 GPa along (0.61, 0.12, 0.79) to 26.5 GPa along (-0.23, 0.47, 0.85), and the linear compressibility runs from 11.69 per TPa along (-0.27, 0.50, 0.82) to 24.50 per TPa along (0.29, 0.86, -0.42). The shear modulus runs from 4.7 to 9.1 GPa, and Poisson's ratio from 0.09 to 0.56.

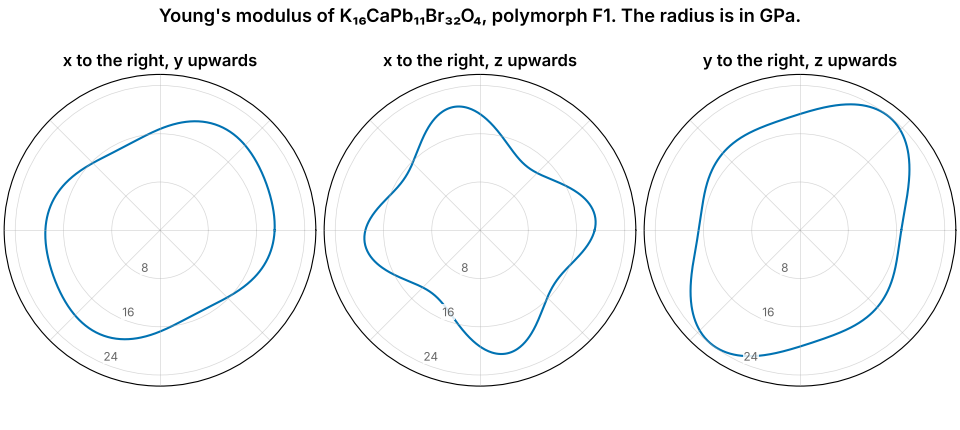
Young's modulus of polymorph F1 along each direction in the three Cartesian planes. An isotropic solid would give three equal circles. Over all directions, in these planes or not, it runs from 12.9 to 26.5 GPa.

### Sound and the Debye temperature

With the standard atomic masses, the cell's 5565.77 u in 2054.31 Å³ make a density ρ of 4.499 g/cm³. In a polycrystal the longitudinal speed is √((K + 4G/3)/ρ) = 2.400 km/s and the transverse √(G/ρ) = 1.232 km/s. With these as v_l and v_t, Debye's mean speed is v = [(2/v_t³ + 1/v_l³)/3]^(−1/3) = 1.380 km/s. Averaging the single crystal's own 1/v³ over directions gives 1.370 km/s instead. With 64 atoms in the cell, Debye's wave number is k_D = (6π² N/V)^(1/3) = 1.2265 per Å, and the Debye temperature is ħ k_D v/k_B = 129 K. It governs the lattice's heat capacity at low temperatures, and ignores the optical branches.

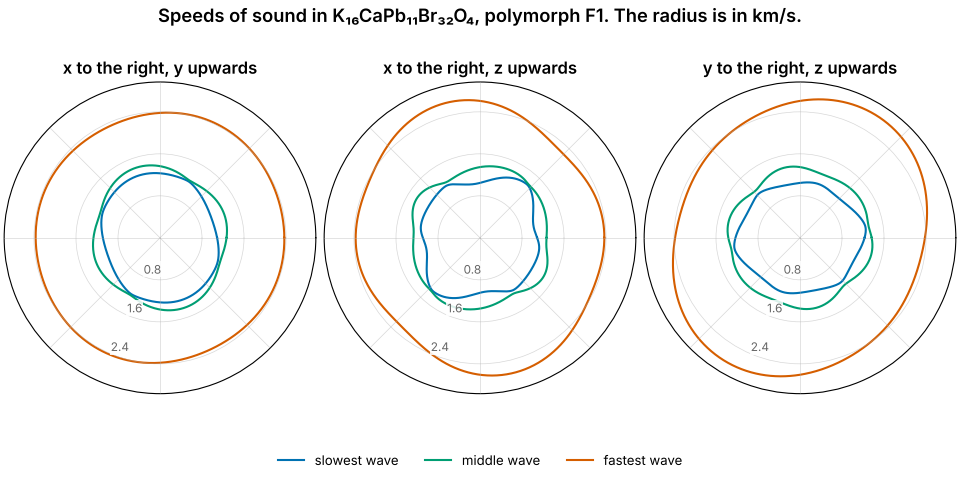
The phase speeds of the three sound waves of polymorph F1 along each direction in the three Cartesian planes. In these planes the slowest falls to 1.03 km/s, and the fastest reaches 2.75 km/s.

For error bars, the working above was repeated on 1,000 tensors. In each, every independent constant was shifted by a Gaussian draw with a standard deviation of 0.16 GPa. The noise in the pressure, 0.05 GPa, was drawn once for all the constants whose indices are both at most 3, and separately for each that has one such index. Half the range that holds the middle 68% of the results gives K = 16.8 ± 0.1 GPa, G = 6.8 ± 0.1 GPa, a Young's modulus of 18.0 ± 0.2 GPa, a Poisson's ratio of 0.321 ± 0.002, a longitudinal speed of 2.40 ± 0.01 km/s, a transverse speed of 1.23 ± 0.01 km/s and a Debye temperature of 129 ± 1 K. These leave out the uncertainty of Hill's mean itself, which the bounds put within ±0.3 GPa for K and ±0.3 GPa for G.

### Films

A film that is held to a substrate has an equal strain e in its plane and no stress on its faces. Its energy per volume is M e², where M is the plane's biaxial modulus, and its strain along the normal is proportional to e. The tensor gives these for the low-index planes:

| plane | biaxial modulus (GPa) | normal strain over e | energy at a misfit of 2% (meV/atom) |
| --- | --- | --- | --- |
| (1 0 0) | 30.5 | -0.91 | 2.4 |
| (0 1 0) | 25.5 | -0.92 | 2.0 |
| (0 0 1) | 25.2 | -0.86 | 2.0 |
| (1 1 0) | 30.0 | -0.80 | 2.4 |
| (1 0 1) | 21.5 | -1.14 | 1.7 |
| (1 0 −1) | 26.2 | -1.06 | 2.1 |
| (1 −1 0) | 26.6 | -0.97 | 2.1 |
| (0 1 1) | 26.6 | -0.74 | 2.1 |
| (0 1 −1) | 29.0 | -0.99 | 2.3 |
| (1 1 1) | 25.7 | -0.89 | 2.1 |
| (1 1 −1) | 32.1 | -0.86 | 2.6 |
| (1 −1 1) | 31.2 | -0.93 | 2.5 |
| (1 −1 −1) | 23.2 | -0.95 | 1.9 |

### How far to trust it

These are the constants of a perfect crystal at 0 K without vibrations. Warming usually softens a crystal, and pores soften a polycrystal much more. No error bar here covers the functional's own error. The cell has no centre of inversion, so a strain may polarise it. These constants are at zero electric field, and the sound speeds leave out the stiffening that such a polarisation would bring.

## Compression and biaxial strain of K16CaPb11Br32O4, polymorph F1

The elastic constants hold for small strains. These calculations go further, to see how the crystal stiffens under pressure, which of its bonds give way, and what it would cost to hold it to a substrate. They also follow its gap.

This polymorph has several orderings, and the values are for one of them: F1-1, 64 atoms in P1, standing for 77% of the weight at 300 K.

### The set-up

The settings and the unstrained structure are those of the elastic constants: VASP with plane waves up to 600 eV and r²SCAN+rVV10, in a cell of 64 atoms with a 2×2×1 k-mesh. There is no spin polarisation or spin–orbit coupling. Normal stresses first have the finite basis's offset taken off, which the strained cells put at 0.032 GPa, with tension positive, times the unstrained volume over the cell's own. The unstrained cell keeps a stress of -0.002 -0.004 -0.004 -0.003 0.002 0.001 GPa, with tension positive and in the order xx, yy, zz, yz, xz, xy. All pressures, stresses and energies here are counted from the unstrained cell's. A gap is the least over the k-mesh and the two k-points at which an earlier k-mesh had its band edges, so an edge that moved elsewhere, or to another k-point that was equivalent before the strain, would be missed. The k-points are in the calculated cell's reciprocal vectors. A relaxation starts from a guess in the open learned potential PET-OMat, as far as that stays near the start, and DFT takes it to forces under 10 meV/Å, or 20 after eight points. One that doesn't get there may end by repeating its best geometry. For each point the listings have VASP's last cycle, its energy in eV and its stress, and then the largest force. The stress is in kbar, in the order xx, yy, zz, xy, yz, zx, and is positive in compression, so a tenth of the mean of the first three is a pressure in GPa. The unstrained cell's last point was:

```
DAV:  14    -0.129698290378E+04    0.68394E-09   -0.31076E-09  1536   0.294E-04
   1 F= -.12969829E+04 E0= -.12969829E+04  d E =-.209994E-42
  in kB      -0.30148    -0.28793    -0.28034    -0.01303     0.02806    -0.02256
```

The levels, in eV, are:

```
on the mesh  k = 0.5000 0.5000 0.0000  highest filled 0.2565  lowest empty 3.9573
on the mesh  k = 0.5000 0.0000 0.0000  highest filled 0.2288  lowest empty 3.9399
at an edge   k = -0.3333 0.3333 0.0000  highest filled 0.2350  lowest empty 3.9483
at an edge   k = 0.3333 0.0000 0.5000  highest filled 0.2165  lowest empty 3.9121
```

The gap is 3.9121 − 0.2565 = 3.6556 eV.

### Under pressure

At each pressure the cell and the atoms relax to the least enthalpy, E + PV. The cell keeps its atoms and whatever symmetry it has, so a transition that needs a larger or less symmetric one would not show. Space groups are those found within 0.01 Å.

At a target of 0.50 GPa the points were:

```
point 1
DAV:  12    -0.129687394435E+04    0.20110E-06   -0.97160E-06  2672   0.121E-02
   1 F= -.12968739E+04 E0= -.12968739E+04  d E =-.245455-114
  in kB       4.10126     4.20839     4.37600    -0.03536    -0.07614    -0.00102
  largest force 100.7 meV/Å
point 2
DAV:  12    -0.129687836386E+04    0.26588E-05   -0.10276E-05  2600   0.125E-02
   1 F= -.12968784E+04 E0= -.12968784E+04  d E =-.254659E-81
  in kB       4.64432     4.52816     4.62858     0.04475     0.06184     0.10578
  largest force 48.2 meV/Å
point 3
DAV:   9    -0.129687957244E+04    0.11845E-05   -0.70493E-06  2384   0.181E-02
   1 F= -.12968796E+04 E0= -.12968796E+04  d E =-.132865E-70
  in kB       4.72973     4.71013     4.75323     0.01300     0.02954     0.02382
  largest force 16.5 meV/Å
point 4
DAV:  11    -0.129688542330E+04    0.22136E-05   -0.59058E-06  2096   0.151E-02
   1 F= -.12968854E+04 E0= -.12968854E+04  d E =-.607328E-63
  in kB       4.74613     4.80962     4.81440    -0.04411     0.01360    -0.03850
  largest force 19.0 meV/Å
point 5
DAV:  10    -0.129688874207E+04    0.28079E-05   -0.20512E-05  3256   0.150E-02
   1 F= -.12968887E+04 E0= -.12968887E+04  d E =-.330401E-56
  in kB       4.70901     4.75459     4.75318    -0.02486     0.01814    -0.02748
  largest force 8.0 meV/Å
```

The last point's cell, positions and forces are:

```
  volume of cell :     1994.99
      direct lattice vectors                 reciprocal lattice vectors
    11.586047216 -0.028515059 -0.044468283     0.086525975  0.041253577  0.029631959
    -5.134255876 10.734116281  0.048116959     0.000333749  0.093198642  0.027193865
    -3.271406310 -4.674423831 16.060305812     0.000238576 -0.000165001  0.062265888

 POSITION                                       TOTAL-FORCE (eV/Angst)
 -----------------------------------------------------------------------------------
     -0.16385      1.67306     15.51786         0.000449     -0.000646     -0.000704
      1.02235      1.65993      8.97179         0.000814      0.003971      0.000984
      1.62244      4.03288      7.66688        -0.001423     -0.003083     -0.001387
      2.91432      4.14747      1.16346         0.005345      0.003400      0.004741
      5.00617     -1.68967      9.87267        -0.000149      0.000995     -0.001567
      3.95220      4.50849     11.85045        -0.000924     -0.000562      0.002083
     -0.95194      0.58830      2.10672        -0.000697      0.000327      0.002899
      6.60088      2.79607      5.86496        -0.000409      0.002073     -0.002419
      2.07720      8.91993      5.24285         0.000379      0.002435      0.001594
     -2.22218      8.67690      0.34825         0.000451     -0.000688     -0.000083
     -3.02059     -1.92121     15.31310         0.005326      0.002795      0.005312
     -4.41707      2.48156     10.23588        -0.001558     -0.001341     -0.001353
      6.54683      0.51812      1.79373         0.000233      0.000095      0.000513
     -0.17903      4.46719      5.50421         0.000479     -0.001617     -0.001241
      5.66324      6.80918      3.73987         0.000459      0.001313      0.001680
      8.97855     -1.86576     10.02049         0.000243      0.001615      0.000786
      4.93192      0.50188     13.86615        -0.002366      0.001744      0.001269
      5.50534     -3.88583     13.25981        -0.000287      0.001118      0.000192
     -3.78611      6.34711      8.38884        -0.002214      0.000612     -0.001141
     -2.73131      4.90174      2.11881         0.000210     -0.001620      0.000101
      1.10481      3.48811     15.55334         0.000199      0.000019     -0.000516
      1.85015      6.36654     10.45052        -0.000487     -0.000936     -0.001339
     -3.29759      5.86362      5.18185         0.000942     -0.000389     -0.000340
      8.87192      0.98927      4.63914        -0.000823      0.001385     -0.003548
      3.66275      1.05284      0.30757         0.001428     -0.001215     -0.002136
     -0.48822      7.64557      3.18526         0.000592     -0.000298     -0.000938
     -3.84858      1.16900     15.70044         0.001175     -0.000153      0.001698
      7.23487     -0.00848      7.99118        -0.002585      0.000249      0.001128
     -5.55707      6.92804     11.03812         0.000021      0.000414     -0.000486
     -1.53864      4.78859     15.06074        -0.000205     -0.000010     -0.000230
      2.90082      5.34698      4.59220        -0.000060     -0.002986      0.002229
      5.90253      3.58463      2.76987        -0.002417     -0.000175     -0.001780
     -0.70423     -0.96202     13.42691         0.000045      0.000156     -0.000012
      4.77391      0.35381      4.70792         0.000505      0.000983     -0.000614
      3.03825     -1.88483     12.69210        -0.001116      0.001695     -0.000849
      0.07705      3.49484      2.50855        -0.000061      0.000026      0.000137
      5.17927      4.31533      8.32271         0.000102     -0.001605     -0.000249
      3.60485      8.71649      2.22451        -0.000005     -0.000248      0.000009
     -4.98263      3.58140     13.23908         0.000865     -0.000233     -0.000442
      7.09220     -1.11479     12.39062         0.001153      0.001597      0.000857
      3.00729      5.59478     14.96301         0.000287     -0.000249      0.000648
      5.14637      8.32098      6.73577         0.000850     -0.000625      0.000024
     -2.27579      3.44069      7.72267         0.000251      0.001579      0.000559
      8.64626      2.34851      0.06368         0.000713      0.000289     -0.000066
     -3.92132      9.24579      2.95397        -0.001103      0.000476      0.000734
     -0.05593      7.24412      7.14160         0.000585      0.000271      0.000088
      1.16427      2.90481     12.66267        -0.000032     -0.003010      0.002295
      4.09533      1.39341     10.70232        -0.002362     -0.000340     -0.000981
      0.95222      1.23874      5.43397        -0.000506      0.000521     -0.001286
     -2.10902      5.32164     11.20342         0.000579      0.000519     -0.002096
      2.16610     -1.32836      8.36221         0.000583      0.000478      0.000545
     -1.63398      1.09876     10.57065         0.000803      0.000310      0.000169
      6.67301      6.60189      0.29660        -0.000361      0.000112     -0.000074
      3.05091      2.68925      2.79807        -0.000892     -0.006918      0.002636
      1.11838     -0.31709     15.62843         0.000462     -0.002075     -0.006993
      2.71391      5.90870      7.58693         0.001316      0.000992      0.000621
      1.85196      6.06806      1.45112        -0.004595      0.000017     -0.000857
     -2.18021      8.77182      5.19645         0.001029     -0.000763     -0.000171
     -1.60117      1.90093     13.74587        -0.000909      0.000760     -0.000697
      1.30911      0.26301     10.68444        -0.000224     -0.004170      0.001453
      2.73256      2.03885      7.61160         0.001306      0.000563     -0.001223
      0.19909      3.69816      9.43418        -0.001963      0.000819     -0.000516
     -3.76667      6.42038     13.19521         0.000918     -0.000502     -0.000694
     -1.31252      0.57270      7.24908        -0.000362     -0.000271      0.001047
 -----------------------------------------------------------------------------------
    total drift:                               -0.007073      0.002069      0.001051
```

The levels, in eV, are:

```
on the mesh  k = 0.5000 0.5000 0.0000  highest filled 0.4644  lowest empty 4.1101
on the mesh  k = 0.5000 0.0000 0.0000  highest filled 0.4175  lowest empty 4.0781
at an edge   k = -0.3333 0.3333 0.0000  highest filled 0.4388  lowest empty 4.0998
at an edge   k = 0.3333 0.0000 0.5000  highest filled 0.4037  lowest empty 4.0504
```

The gap is 4.0504 − 0.4644 = 3.5860 eV.

At a target of 1.00 GPa the points were:

```
point 1
DAV:  12    -0.129668650564E+04   -0.13917E-06   -0.15925E-05  3208   0.120E-02
   1 F= -.12966865E+04 E0= -.12966865E+04  d E =-.586281E-82
  in kB       8.68268     8.79569     9.03433    -0.04052    -0.07390    -0.00283
  largest force 98.5 meV/Å
point 2
DAV:  14    -0.129665590246E+04    0.10948E-05   -0.21489E-05  3560   0.108E-02
   1 F= -.12966559E+04 E0= -.12966559E+04  d E =-.967395E-72
  in kB       9.66888     9.55242     9.68084     0.03356     0.05477     0.08565
  largest force 37.0 meV/Å
point 3
DAV:   7    -0.129665572104E+04   -0.12286E-05   -0.18921E-05  3328   0.200E-02
   1 F= -.12966557E+04 E0= -.12966557E+04  d E =-.253994E-70
  in kB       9.72019     9.71442     9.72303    -0.00072     0.02899    -0.00476
  largest force 11.7 meV/Å
point 4
DAV:  10    -0.129665817394E+04    0.14365E-05   -0.12390E-05  2864   0.128E-02
   1 F= -.12966582E+04 E0= -.12966582E+04  d E =-.364697E-69
  in kB       9.72927     9.83380     9.74618    -0.02668     0.00069    -0.06015
  largest force 30.2 meV/Å
point 5
DAV:  10    -0.129665866498E+04    0.23130E-05   -0.10447E-05  2696   0.121E-02
   1 F= -.12966587E+04 E0= -.12966587E+04  d E =-.243889E-66
  in kB       9.68499     9.70679     9.70127    -0.00682     0.02540    -0.01296
  largest force 5.2 meV/Å
```

The last point's cell, positions and forces are:

```
  volume of cell :     1945.91
      direct lattice vectors                 reciprocal lattice vectors
    11.475921546 -0.054399858 -0.078192554     0.087541240  0.041747179  0.029994722
    -5.109649198 10.652631316  0.086272511     0.000630511  0.093955908  0.027170238
    -3.276717610 -4.591575842 15.953915694     0.000425643 -0.000303467  0.062680620

 POSITION                                       TOTAL-FORCE (eV/Angst)
 -----------------------------------------------------------------------------------
     -0.21555      1.68104     15.43436         0.000189     -0.000643     -0.000785
      0.89442      1.59981      8.83298         0.000662     -0.000652      0.001032
      1.58438      4.00807      7.64036        -0.000641     -0.000377     -0.001816
      2.78272      4.01818      1.09003         0.002538     -0.001918      0.002326
      4.94595     -1.65150      9.79878        -0.000627      0.001744     -0.001016
      3.87197      4.51063     11.77995         0.000316     -0.001646     -0.000511
     -0.98236      0.59785      2.09001        -0.000517      0.000918      0.000748
      6.50791      2.80093      5.80100        -0.001047      0.001463     -0.001914
      2.05014      8.87791      5.24601         0.000725      0.001727      0.000295
     -2.19482      8.58475      0.36631        -0.000439      0.000095      0.000761
     -2.96261     -1.85256     15.27973         0.003806      0.001165      0.003415
     -4.43844      2.48767     10.18086        -0.000843     -0.001793      0.000005
      6.48893      0.49207      1.79782        -0.000189      0.000814      0.000030
     -0.20749      4.44324      5.49266         0.001312     -0.002245     -0.001059
      5.58752      6.76005      3.71225        -0.000118      0.000279     -0.000133
      8.84914     -1.82840      9.90821         0.001024      0.001522      0.000617
      4.82532      0.54025     13.76934        -0.001416      0.001812     -0.001192
      5.44078     -3.81742     13.15034        -0.000031      0.001002      0.001440
     -3.76112      6.31449      8.34419        -0.000870      0.000387      0.000693
     -2.74482      4.85849      2.13011        -0.000899     -0.002225      0.000025
      1.04424      3.49516     15.46888         0.000324      0.000104     -0.000406
      1.78198      6.35076     10.40113        -0.000059     -0.000855     -0.001132
     -3.29594      5.80859      5.15878        -0.000105     -0.000688     -0.000051
      8.77279      1.02566      4.57894         0.002126     -0.000805     -0.000141
      3.65697      0.99891      0.26079        -0.001309      0.001972      0.001032
     -0.48284      7.60455      3.19197        -0.000871     -0.000224     -0.000212
     -3.88162      1.19462     15.63604        -0.000019     -0.000833     -0.000871
      7.10761      0.00979      7.91790         0.000346      0.000519     -0.000753
     -5.53674      6.93136     10.94651        -0.000482      0.000578      0.000632
     -1.58756      4.78924     14.98084        -0.000299      0.000230      0.001415
      2.88403      5.22994      4.58493        -0.000541      0.000741     -0.000696
      5.78903      3.55296      2.69972         0.001153      0.000211      0.001554
     -0.72298     -0.95114     13.30646         0.000050      0.000610      0.002210
      4.71513      0.36987      4.68287         0.000577      0.000759      0.000004
      2.98611     -1.82063     12.57908        -0.000418      0.001176     -0.000142
      0.02310      3.47525      2.54075         0.000993     -0.000978     -0.002543
      5.10797      4.29133      8.26140        -0.000164     -0.000757     -0.000069
      3.53307      8.63804      2.23809         0.000678      0.000019     -0.000500
     -4.97281      3.57258     13.16330        -0.000770     -0.000291      0.000169
      7.01035     -1.03711     12.30116         0.000652      0.000231      0.000194
      2.95227      5.58754     14.86356        -0.000032     -0.000033      0.000718
      5.10536      8.25146      6.69298         0.000520      0.000482     -0.000793
     -2.28411      3.44808      7.70486         0.000038     -0.001174     -0.000458
      8.54259      2.31897      0.02507        -0.000139      0.000608      0.000632
     -3.89732      9.21801      2.92500        -0.001516     -0.000580      0.000594
     -0.10606      7.19822      7.12183        -0.000495     -0.000057     -0.000112
      1.12878      2.86990     12.59689        -0.000201     -0.000194      0.000094
      3.97370      1.42264     10.59972         0.000016     -0.000182     -0.000173
      0.93685      1.21753      5.36020         0.000177      0.000540     -0.000037
     -2.10612      5.31861     11.14709        -0.001238     -0.001213      0.000454
      2.14896     -1.31026      8.28471        -0.000900      0.000718      0.000110
     -1.68098      1.13971     10.53296         0.000153     -0.001540     -0.000053
      6.60770      6.53944      0.30530        -0.000773     -0.000330     -0.000099
      2.96910      2.58966      2.75566        -0.000182     -0.002545      0.002115
      1.06161     -0.31133     15.52644         0.000785     -0.001084     -0.004845
      2.67073      5.88684      7.54618         0.001052      0.000110      0.000526
      1.81027      5.97707      1.47108        -0.003231      0.001133      0.000505
     -2.20175      8.71712      5.19317         0.002424     -0.000132     -0.000419
     -1.65746      1.91497     13.66733        -0.001100      0.000085      0.000001
      1.22741      0.23414     10.59996        -0.000209     -0.000606     -0.000702
      2.68611      2.01483      7.55542        -0.000568      0.000561     -0.000531
      0.16536      3.67144      9.40421         0.000070      0.001337      0.000190
     -3.78465      6.41451     13.13240         0.002199     -0.000476     -0.000408
     -1.22902      0.62055      7.26079        -0.001644      0.001426      0.000037
 -----------------------------------------------------------------------------------
    total drift:                                0.000265     -0.003405      0.007114
```

The levels, in eV, are:

```
on the mesh  k = 0.5000 0.5000 0.0000  highest filled 0.6469  lowest empty 4.2135
on the mesh  k = 0.5000 0.0000 0.0000  highest filled 0.5841  lowest empty 4.1782
at an edge   k = -0.3333 0.3333 0.0000  highest filled 0.6190  lowest empty 4.2054
at an edge   k = 0.3333 0.0000 0.5000  highest filled 0.5711  lowest empty 4.1589
```

The gap is 4.1589 − 0.6469 = 3.5120 eV.

At a target of 2.00 GPa the points were:

```
point 1
DAV:  11    -0.129606017533E+04    0.10825E-05   -0.23660E-05  3344   0.160E-02
   1 F= -.12960602E+04 E0= -.12960602E+04  d E =-.760810-108
  in kB      17.95402    18.10740    18.44343    -0.04959    -0.05179     0.00950
  largest force 109.9 meV/Å
point 2
DAV:  11    -0.129593682865E+04    0.18696E-05   -0.46515E-06  2240   0.885E-03
   1 F= -.12959368E+04 E0= -.12959368E+04  d E =-.275360E-81
  in kB      19.52485    19.45995    19.64095     0.02202     0.08019     0.09819
  largest force 35.0 meV/Å
point 3
DAV:  10    -0.129591891766E+04    0.23926E-05   -0.81077E-06  2456   0.115E-02
   1 F= -.12959189E+04 E0= -.12959189E+04  d E =-.144926E-76
  in kB      19.89397    19.94132    19.90337    -0.00874     0.01416    -0.05031
  largest force 18.4 meV/Å
point 4
DAV:   7    -0.129593340184E+04    0.28646E-05   -0.67734E-06  2352   0.120E-02
   1 F= -.12959334E+04 E0= -.12959334E+04  d E =-.411229E-74
  in kB      19.72543    19.76581    19.72095     0.00584     0.00974    -0.03149
  largest force 19.4 meV/Å
point 5
DAV:  10    -0.129595341870E+04    0.13973E-05   -0.12702E-05  2872   0.144E-02
   1 F= -.12959534E+04 E0= -.12959534E+04  d E =-.320245E-70
  in kB      19.54396    19.52856    19.61421    -0.04468     0.03380    -0.02365
  largest force 17.1 meV/Å
point 6
DAV:  10    -0.129593922717E+04    0.30828E-05   -0.79341E-06  2456   0.124E-02
   1 F= -.12959392E+04 E0= -.12959392E+04  d E =-.522924E-69
  in kB      19.67058    19.68362    19.70230    -0.01950     0.02772    -0.02414
  largest force 3.6 meV/Å
```

The last point's cell, positions and forces are:

```
  volume of cell :     1868.20
      direct lattice vectors                 reciprocal lattice vectors
    11.296182823 -0.084841448 -0.091508775     0.089089495  0.042483703  0.030235894
    -5.058491237 10.511167834  0.135769048     0.000934444  0.095237173  0.027053015
    -3.232479933 -4.449827344 15.776783200     0.000508697 -0.000573160  0.063326844

 POSITION                                       TOTAL-FORCE (eV/Angst)
 -----------------------------------------------------------------------------------
     -0.23757      1.70882     15.29012        -0.000164      0.000622      0.000127
      0.82819      1.58049      8.70939         0.000571     -0.000514      0.000090
      1.55799      3.99527      7.58202         0.001039     -0.000377      0.000373
      2.65690      3.87168      1.04120         0.001478      0.001672      0.000416
      4.85590     -1.60100      9.71548         0.000429      0.000722     -0.000401
      3.81030      4.51123     11.64030         0.000214     -0.000326      0.000490
     10.27710      0.52813      1.94488        -0.000146      0.000367     -0.001542
      6.35276      2.80466      5.74790         0.000847      0.000136     -0.000303
      2.00811      8.76934      5.23895         0.000163     -0.000513     -0.000330
     -2.13249      8.43716      0.39727         0.000357      0.000317      0.000344
     -2.87228     -1.75526     15.18368        -0.001410      0.001160     -0.001202
     -4.40371      2.50256     10.09192         0.000043     -0.000577      0.001071
      6.37593      0.44727      1.82032         0.000899      0.000802      0.000274
     -0.22405      4.40918      5.46955        -0.000027     -0.000733      0.000037
      5.49684      6.66712      3.64433        -0.000495     -0.000289      0.000969
      8.67708     -1.75866      9.76023        -0.000167      0.000040     -0.001321
      4.70383      0.60821     13.64143         0.000489      0.001397     -0.000954
      5.37098     -3.72300     13.00076        -0.000703     -0.000438      0.000291
     -3.66181      6.26105      8.27013         0.001770     -0.000583     -0.000090
     -2.73801      4.77850      2.14349        -0.000731     -0.000578     -0.000253
      1.00284      3.52204     15.32832         0.000086      0.000262      0.000686
      1.71611      6.32135     10.33272        -0.001242     -0.000594     -0.000560
     -3.27766      5.71661      5.11791         0.000285     -0.000391      0.000799
      8.60652      1.06614      4.50109         0.000523      0.000020     -0.000463
      3.62571      0.94354      0.23108        -0.001417      0.000753      0.000615
     -0.48086      7.51610      3.21598        -0.000221      0.000479     -0.000566
     -3.87408      1.22786     15.51511        -0.000607     -0.000490     -0.000945
      6.92458      0.03261      7.81833        -0.000238      0.000737      0.000088
     -5.44281      6.95968     10.79031        -0.000607      0.000044      0.000981
     -1.63147      4.78790     14.87255         0.000149      0.000506      0.000410
      2.86826      5.09595      4.57882         0.000265      0.000069     -0.000616
      5.65528      3.48706      2.64675         0.003127     -0.000542      0.001640
     -0.71564     -0.92891     13.14606        -0.000011      0.000930      0.001630
      4.63442      0.37531      4.66646         0.000111      0.000133      0.000132
      2.95019     -1.73416     12.44575         0.000302      0.000307      0.000296
     -0.02365      3.43119      2.57457         0.000790     -0.000044     -0.001654
      5.01873      4.28707      8.21600        -0.000245     -0.000643      0.000101
      3.43478      8.51176      2.26323         0.000293      0.000504     -0.000190
     -4.91938      3.55919     13.04254        -0.000150     -0.000840      0.000484
      6.90714     -0.93049     12.18089         0.000116     -0.000342      0.000321
      2.93163      5.57358     14.70034        -0.000397     -0.000246      0.000417
      5.07506      8.12719      6.57874        -0.000645     -0.000239      0.000748
     -2.28454      3.43076      7.65361        -0.000255      0.000829     -0.000159
      8.36262      2.26940     -0.00071        -0.000381      0.000543      0.000363
     -3.83731      9.18679      2.87456        -0.001538     -0.001436      0.000330
     -0.18233      7.11567      7.11271        -0.000071     -0.000362     -0.000490
      1.11443      2.86584     12.48643         0.000363     -0.000055     -0.000759
      3.87993      1.45110     10.48647         0.000619     -0.001495      0.000596
      0.92374      1.19901      5.29192        -0.000225      0.000476     -0.000189
     -2.08094      5.29283     11.07821        -0.000371      0.000331     -0.000982
      2.12381     -1.25180      8.18733        -0.000924     -0.000842     -0.000133
     -1.68978      1.18933     10.45377        -0.000660     -0.000526     -0.000184
      6.50272      6.44639      0.35211         0.000106     -0.000311     -0.000838
      2.87239      2.46010      2.72955        -0.000350     -0.000999     -0.000759
      1.04299     -0.27769     15.36955         0.000211      0.000028      0.001104
      2.62507      5.87918      7.48418        -0.000412     -0.000623     -0.000180
      1.75931      5.85382      1.50503         0.000187      0.000686     -0.000929
     -2.24758      8.62472      5.19718        -0.001549      0.000151      0.000218
     -1.69312      1.94549     13.53579         0.000897      0.000178      0.000336
      1.16972      0.22401     10.51332        -0.000091     -0.000154     -0.000288
      2.66669      2.01066      7.48340        -0.000600      0.000719      0.000132
      0.14518      3.66288      9.34368         0.000106      0.000097     -0.000435
     -3.78907      6.40733     13.04077        -0.000375     -0.000025      0.000300
     -1.16556      0.65106      7.22725         0.000590      0.000109      0.000509
 -----------------------------------------------------------------------------------
    total drift:                               -0.000468     -0.002929     -0.001667
```

The levels, in eV, are:

```
on the mesh  k = 0.5000 0.5000 0.0000  highest filled 0.9774  lowest empty 4.4479
on the mesh  k = 0.5000 0.0000 0.0000  highest filled 0.8995  lowest empty 4.4119
at an edge   k = -0.3333 0.3333 0.0000  highest filled 0.9468  lowest empty 4.4404
at an edge   k = 0.3333 0.0000 0.5000  highest filled 0.8896  lowest empty 4.4007
```

The gap is 4.4007 − 0.9774 = 3.4233 eV.

Together, the points are:

| pressure (GPa) | volume (Å³/atom) | energy (meV/atom) | a, b, c (Å) | space group | gap (eV) | Ca–Br (Å) | Ca–O (Å) | K–Br (Å) | K–O (Å) | Pb–Br (Å) | Pb–O (Å) |
| --- | --- | --- | --- | --- | --- | --- | --- | --- | --- | --- | --- |
| 0.000 | 32.099 | 0.00 | 11.7152, 12.0040, 17.1895 | P1 | 3.656 | 2.9333 | 2.2241 | 3.3627 | 2.8450 | 3.0248 | 2.2490 |
| 0.504 | 31.172 | 1.47 | 11.5862, 11.8989, 17.0436 | P1 | 3.586 | 2.9237 | 2.2148 | 3.3326 | 2.8480 | 3.0261 | 2.2557 |
| 1.001 | 30.405 | 5.07 | 11.4763, 11.8150, 16.9218 | P1 | 3.512 | 2.9138 | 2.2089 | 3.3081 | 2.8307 | 3.0276 | 2.2623 |
| 2.001 | 29.191 | 16.31 | 11.2969, 11.6658, 16.7080 | P1 | 3.423 | 2.8976 | 2.1972 | 3.2667 | 2.7946 | 3.0213 | 2.2658 |

By 2.00 GPa the crystal's lengths have changed by -3.12% on average, and its mean bond lengths by -1.22% for Ca–Br, -1.21% for Ca–O, -2.86% for K–Br, -1.77% for K–O, -0.12% for Pb–Br and +0.75% for Pb–O. The columns of bonds follow the same pairs of atoms at every pressure, those that at rest are within 1.2 times an atom's nearest distance and under 1 Å longer than the sum of the covalent radii, or else under 1.1 times that sum, counting only a cation's distances to anions.

The Birch–Murnaghan equation of third order is P = (3K/2)(x⁷ − x⁵)[1 + (3/4)(K′ − 4)(x² − 1)], with x = (V₀/V)^(1/3). With V₀ held at 32.099 Å³/atom, a fit to 4 points gives K = 15.6 ± 0.1 GPa and K′ = 6.44 ± 0.20, where the error bars are the standard errors of the fit. It returns the pressures 0.000 0.501 1.003 2.000 GPa, and misses none by more than 0.003. A single crystal under pressure has the same stress everywhere, so K should equal Reuss's bound from the elastic tensor, which is 16.5 GPa.

The parabola through the three points nearest to zero pressure gives the gap a slope of -132.7 ± 32.6 meV/GPa. Against the logarithm of the volume the slope, which is the gap's deformation potential, is +2.05 ± 0.68 eV. The error bar is the largest change as further points join the fit.

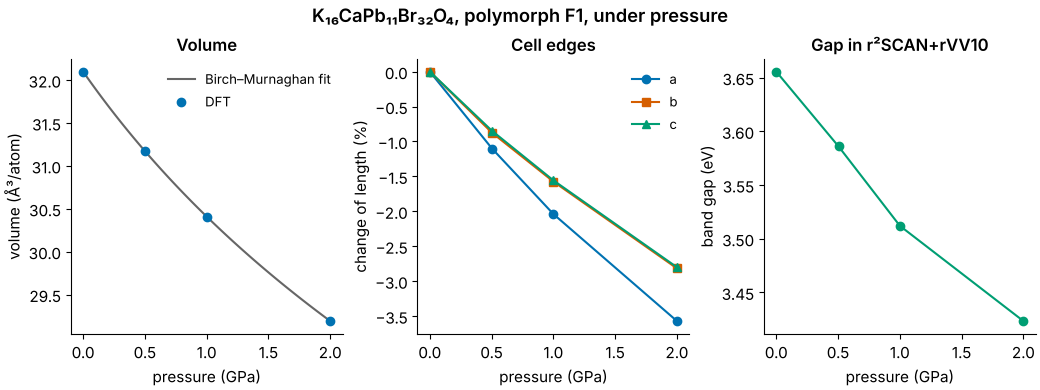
The volume of polymorph F1 against pressure (left), and the change in its cell's edges (middle) and its gap in DFT (right). That is the conventional P1 cell of these runs, whose a, b and c at rest are 11.72, 12.00 and 17.19 Å. At 2.00 GPa the volume is 9.1% smaller than at rest.

### As a strained film

The (0 0 1) planes are the lattice's most widely spaced, with the normal (0.00, 0.00, 1.00), and are the one orientation tried for a film. That plane is stretched or squeezed equally in all directions, as a substrate would hold it, with a positive misfit for a stretch, while the atoms, the thickness and the tilt of the cell's third axis relax. The cell is bulk crystal, with no surface or interface.

At a misfit of -2.0% the points were:

```
point 1
DAV:  12    -0.129660194368E+04    0.18262E-05   -0.83385E-06  2496   0.123E-02
   1 F= -.12966019E+04 E0= -.12966019E+04  d E =-.194110E-65
  in kB      14.99334    15.59290     8.50122    -0.14274     0.05269    -0.54240
  largest force 617.1 meV/Å
point 2
DAV:  16    -0.129680323097E+04    0.11288E-05   -0.97910E-06  2592   0.105E-02
   1 F= -.12968032E+04 E0= -.12968032E+04  d E =-.199034E-50
  in kB       8.66938     8.57704     2.32759     0.25032     0.07452     0.06972
  largest force 79.6 meV/Å
point 3
DAV:  12    -0.129684202167E+04    0.58118E-06   -0.25974E-05  3832   0.214E-02
   1 F= -.12968420E+04 E0= -.12968420E+04  d E =-.268112E-52
  in kB       5.52918     5.24085     0.09461     0.47993     0.04673     0.04150
  largest force 30.3 meV/Å
point 4
DAV:  11    -0.129684546575E+04    0.11835E-05   -0.27960E-06  1880   0.120E-02
   1 F= -.12968455E+04 E0= -.12968455E+04  d E =-.119916E-47
  in kB       5.26568     4.85307    -0.48061     0.46007     0.03924     0.04659
  largest force 23.3 meV/Å
point 5
DAV:  10    -0.129684664488E+04    0.14351E-05   -0.33523E-06  1912   0.896E-03
   1 F= -.12968466E+04 E0= -.12968466E+04  d E =-.582334E-46
  in kB       5.24176     4.85226    -0.40712     0.48521     0.02694     0.01059
  largest force 14.6 meV/Å
point 6
DAV:   9    -0.129684694010E+04   -0.20850E-06   -0.29771E-06  1728   0.104E-02
   1 F= -.12968469E+04 E0= -.12968469E+04  d E =-.504369E-44
  in kB       5.32058     4.92930    -0.25741     0.48267     0.02843    -0.01338
  largest force 5.9 meV/Å
```

The last point's cell, positions and forces are:

```
  volume of cell :     2010.14
      direct lattice vectors                 reciprocal lattice vectors
    11.480925347 -0.005206702  0.038406982     0.087025089  0.041553757  0.028323112
    -5.066446506 10.617000130 -0.009472149    -0.000046440  0.094190181  0.026651248
    -3.136417617 -4.664812157 16.480798149    -0.000202831 -0.000042702  0.060625986

 POSITION                                       TOTAL-FORCE (eV/Angst)
 -----------------------------------------------------------------------------------
     -0.08643      1.60507     15.91047         0.000599     -0.000435     -0.000279
      1.28208      1.78203      9.40557         0.002536      0.001174      0.001815
      1.65386      4.00236      7.81365        -0.001215      0.000234     -0.002109
      3.03907      4.21873      1.32465         0.001962      0.004069      0.001386
      4.99834     -1.73346     10.21128         0.000259     -0.000959     -0.000305
      4.00626      4.43371     12.18390         0.001220     -0.001851      0.003499
     -0.95961      0.57623      2.11253        -0.001318      0.001032      0.001383
      6.59332      2.78838      6.05671        -0.005513      0.002075     -0.000002
      2.07166      8.77512      5.35577         0.001046     -0.001521     -0.000402
     -2.23506      8.60922      0.27360        -0.004026      0.000683     -0.001716
     -2.92550     -1.96721     15.69948        -0.000518      0.000801      0.001834
     -4.25159      2.51757     10.46112         0.000305      0.001005     -0.001577
      6.41963      0.46817      1.85487        -0.001217     -0.002023     -0.000359
     -0.15394      4.37119      5.62512        -0.000622      0.002423     -0.000773
      5.63931      6.71525      3.78024         0.000521      0.001111      0.002064
     -2.47135     -1.83152     10.35471         0.001194      0.001198      0.000236
      5.01948      0.48899     14.26644         0.000225     -0.001070      0.000698
      0.48607      6.69034     13.64322         0.001340     -0.001014     -0.002812
     -3.63852      6.27783      8.51506        -0.001665      0.002255      0.000242
     -2.67446      4.86670      2.13289        -0.000573     -0.001800      0.000569
      1.17483      3.42403     15.94981         0.001860     -0.001436      0.000038
      1.94830      6.27244     10.66794         0.000560      0.000337     -0.000471
     -3.24788      5.76724      5.25921         0.000510      0.000067     -0.000348
      8.86858      0.92044      4.86197        -0.000109     -0.000040     -0.000505
      3.56082      1.09976      0.36825        -0.000972     -0.000247     -0.001011
     -0.47190      7.56865      3.29822        -0.000935      0.000792     -0.002425
     -3.74387      1.10916     16.10642        -0.000636     -0.000539      0.000450
      7.23606     -0.08462      8.26948        -0.000160     -0.000679     -0.000599
     -5.37572      6.78156     11.25010         0.001029     -0.000182      0.001959
     -1.47418      4.70371     15.45334         0.000480      0.001308      0.002014
      2.87563      5.34425      4.72175         0.001265     -0.001569      0.000855
      5.95069      3.50120      2.93505         0.001275     -0.001488      0.000991
     -0.58607     -1.02425     13.82253        -0.002944      0.000189     -0.002836
      4.76668      0.35194      4.88195         0.000277     -0.000949     -0.000196
      3.12336     -1.88234     13.09083         0.000404     -0.000261     -0.000326
      0.11723      3.44687      2.55702        -0.000332      0.001202     -0.000615
      5.18345      4.30332      8.55159         0.000776     -0.001562      0.001262
      3.57847      8.62771      2.23275         0.000220      0.000015     -0.000194
     -4.83913      3.49341     13.56053         0.000782     -0.000344     -0.000405
      7.15021     -1.20282     12.81556        -0.000316      0.000069     -0.000722
      3.12704      5.48114     15.37443         0.002112     -0.001289      0.000342
      5.21832      8.18066      6.80257         0.001570     -0.000019      0.000509
     -2.22801      3.35571      7.89165        -0.000568     -0.000152      0.000596
      8.54481      2.30631      0.12323        -0.000631     -0.001469     -0.000967
     -3.84739      9.15794      2.97801         0.000427      0.000042      0.001716
     -0.08521      7.14843      7.32587         0.000912      0.000126      0.000357
      1.21617      2.91935     13.04555        -0.001174     -0.000446     -0.000904
      4.26588      1.34160     11.08491         0.000323     -0.000128      0.000258
      1.03906      1.19964      5.68147        -0.001145      0.000770     -0.002546
     -1.98455      5.24475     11.54613        -0.000172      0.000969     -0.000655
      2.14306     -1.26691      8.65986         0.000197     -0.000339     -0.001001
     -1.49532      1.09032     10.84771        -0.001540      0.000060     -0.001114
      6.59476      6.52224      0.33690         0.000391     -0.001448      0.000633
      3.07891      2.71407      2.92054         0.002087     -0.000405      0.002110
      1.23158     -0.36130     16.07398        -0.001633      0.001356      0.001367
      2.71708      5.88691      7.74084         0.002644     -0.000559     -0.000688
      1.82857      6.05394      1.45378         0.002293     -0.000146      0.000565
     -2.18970      8.70785      5.28991        -0.000736     -0.000793     -0.000617
     -1.50429      1.82139     14.11429        -0.002669      0.000994      0.000125
      1.44096      0.32047     11.04604        -0.000890      0.001563      0.001345
      2.83488      2.04252      7.87438         0.000254     -0.000493      0.000397
      0.25893      3.72950      9.62011         0.000024      0.002009     -0.001304
     -3.67362      6.35909     13.49425        -0.000796     -0.000666     -0.001870
     -1.31550      0.45762      7.37112         0.001149     -0.001607      0.001041
 -----------------------------------------------------------------------------------
    total drift:                               -0.000291      0.004529      0.011291
```

The levels, in eV, are:

```
on the mesh  k = 0.5000 0.5000 0.0000  highest filled 0.4368  lowest empty 4.0874
on the mesh  k = 0.0000 0.5000 0.0000  highest filled 0.3768  lowest empty 4.0748
at an edge   k = -0.3333 0.3333 0.0000  highest filled 0.4148  lowest empty 4.0845
at an edge   k = 0.3333 0.0000 0.5000  highest filled 0.4032  lowest empty 4.0605
```

The gap is 4.0605 − 0.4368 = 3.6237 eV.

At a misfit of +2.0% the points were:

```
point 1
DAV:  12    -0.129665084477E+04   -0.60935E-06   -0.20156E-05  3544   0.145E-02
   1 F= -.12966508E+04 E0= -.12966508E+04  d E =-.134249E-76
  in kB     -12.53902   -12.71758    -7.54964     0.18194    -0.02501     0.48494
  largest force 532.4 meV/Å
point 2
DAV:  14    -0.129682590134E+04    0.20641E-05   -0.20097E-05  3336   0.145E-02
   1 F= -.12968259E+04 E0= -.12968259E+04  d E =-.211086E-58
  in kB      -7.49334    -7.19571    -2.18465    -0.25568    -0.03702    -0.08902
  largest force 55.2 meV/Å
point 3
DAV:  13    -0.129686096798E+04   -0.29583E-06   -0.30215E-06  1952   0.885E-03
   1 F= -.12968610E+04 E0= -.12968610E+04  d E =-.709373E-46
  in kB      -4.94896    -4.41191    -0.12855    -0.47288    -0.02444    -0.02163
  largest force 32.4 meV/Å
point 4
DAV:  10    -0.129686359162E+04    0.10968E-05   -0.62741E-06  1984   0.108E-02
   1 F= -.12968636E+04 E0= -.12968636E+04  d E =-.104930E-45
  in kB      -5.01758    -4.55182    -0.22922    -0.41505     0.03260    -0.04399
  largest force 8.4 meV/Å
point 5
DAV:  10    -0.129686371890E+04    0.11532E-05   -0.29432E-06  1832   0.962E-03
   1 F= -.12968637E+04 E0= -.12968637E+04  d E =-.403996E-46
  in kB      -5.02073    -4.56192    -0.30627    -0.31418     0.03858    -0.01798
  largest force 9.0 meV/Å
point 6
DAV:   7    -0.129686424311E+04   -0.17964E-05   -0.55094E-06  2136   0.109E-02
   1 F= -.12968642E+04 E0= -.12968642E+04  d E =-.526692E-44
  in kB      -4.98775    -4.50821    -0.28526    -0.32758     0.02966    -0.00731
  largest force 6.9 meV/Å
point 7
DAV:  12    -0.129686424344E+04   -0.72705E-06   -0.11303E-05  2888   0.114E-02
   1 F= -.12968642E+04 E0= -.12968642E+04  d E =-.466250E-70
  in kB      -4.99489    -4.51398    -0.28820    -0.32604     0.02869    -0.00954
  largest force 4.6 meV/Å
```

The last point's cell, positions and forces are:

```
  volume of cell :     2102.79
      direct lattice vectors                 reciprocal lattice vectors
    11.949532800 -0.005420700 -0.041670000     0.083808065  0.039984385  0.030009055
    -5.273240000 11.050347400  0.003288700     0.000137996  0.090552473  0.027792860
    -3.377315400 -4.889242500 15.946507500     0.000218971  0.000085809  0.062782341

 POSITION                                       TOTAL-FORCE (eV/Angst)
 -----------------------------------------------------------------------------------
     -0.12783      1.69895     15.37339         0.001570      0.000635      0.000534
      1.33797      1.87218      9.07402         0.000755     -0.000695      0.000155
      1.65131      4.15824      7.53881        -0.000512     -0.002051      0.000138
      3.11462      4.38757      1.16538        -0.000086     -0.000510     -0.000508
      5.12728     -1.79560      9.78531        -0.000176     -0.000779     -0.000324
      4.10470      4.50124     11.73420        -0.000337     -0.000211     -0.000787
     -0.90141      0.59395      2.17008        -0.000048     -0.001522      0.000134
      6.72913      2.75861      5.84944         0.000347     -0.001053     -0.000659
      2.09311      9.17761      5.10345        -0.000626      0.000030      0.000187
     -2.33758      8.98852      0.36100         0.002268      0.000216      0.001873
     -3.13153     -2.07145     15.09754        -0.001202      0.001531      0.000623
     -4.44802      2.46750     10.17970         0.001271     -0.001399     -0.001815
      6.79319      0.64262      1.70351         0.000351     -0.001114      0.000399
     -0.16751      4.62132      5.42320         0.001505     -0.000442      0.001220
      5.85440      6.99734      3.73472        -0.000497      0.000768     -0.000366
      9.28219     -1.98257      9.96714         0.000565     -0.000110     -0.000553
      5.14263      0.31707     13.80455         0.000098     -0.000626     -0.000160
      5.66243     -4.05192     13.19823        -0.002219     -0.001350     -0.000142
     -4.08640      6.56445      8.34262         0.002704     -0.000072      0.002289
     -2.75257      5.02462      2.10761        -0.000581     -0.001173      0.000478
      1.17656      3.51473     15.42326        -0.001442     -0.000058     -0.000647
      1.92917      6.42365     10.37651        -0.000699     -0.000129     -0.000579
     -3.37686      6.10372      5.16807         0.001054      0.001129      0.000464
      8.97753      0.99080      4.47788        -0.002467     -0.000072      0.000210
      3.77814      1.15311      0.30807         0.001488     -0.000818      0.000250
     -0.56028      7.76590      3.06865         0.000769      0.002407     -0.001729
     -3.82924      1.12826     15.48722         0.001303      0.002102     -0.000752
      7.43362     -0.01716      7.92909         0.000389      0.001056     -0.000189
     -5.81153      7.03288     11.08587         0.002105      0.000107     -0.001563
     -1.47767      4.85360     14.89117         0.000293     -0.000356     -0.000085
      2.98746      5.55273      4.51260        -0.000206     -0.000862     -0.000487
      6.10191      3.71738      2.77432        -0.001087     -0.001040      0.000322
     -0.75169     -0.93540     13.31545         0.001189      0.003317     -0.001549
      4.87611      0.28817      4.56275        -0.000348     -0.000261      0.001048
      3.11375     -2.08898     12.62146        -0.000383     -0.001253     -0.001134
      0.18320      3.58952      2.39749         0.000812     -0.000569      0.001320
      5.29006      4.37185      8.28633        -0.000093      0.000230     -0.000559
      3.77725      8.95274      2.19005        -0.001627      0.000447      0.000085
     -5.10785      3.67850     13.15307         0.001743      0.001221      0.000671
      7.28089     -1.29791     12.25719        -0.002288     -0.000365     -0.001183
      3.03877      5.68918     14.87569        -0.002411     -0.002127     -0.000517
      5.14474      8.57269      6.69845        -0.001072      0.000110     -0.000789
     -2.36061      3.46004      7.56651         0.000538     -0.000074      0.000033
      9.01648      2.46237      0.09634        -0.001771     -0.001856     -0.000149
     -4.06200      9.45460      3.01044         0.000233      0.000597      0.000055
      0.06877      7.44627      7.03063         0.000319      0.000633     -0.000175
      1.21016      2.97740     12.52615        -0.001538     -0.000313     -0.002001
      4.35533      1.30225     10.71028        -0.000958     -0.000844      0.000697
      0.81488      1.35151      5.45201        -0.000031      0.001375      0.001324
     -2.26503      5.39376     10.97667         0.001220      0.000331     -0.000477
      2.20381     -1.35819      8.29898         0.001313      0.000374      0.000665
     -1.54561      1.00529     10.31772         0.001594      0.000901     -0.001387
      6.88777      6.80406      0.23958        -0.001186     -0.000233     -0.000131
      3.21036      2.87788      2.74608        -0.000277     -0.001369     -0.001650
      1.14106     -0.29813     15.45716        -0.000522      0.000877     -0.000428
      2.78697      6.02001      7.51398         0.001172      0.004199     -0.001463
      1.96601      6.27041      1.40587        -0.000711     -0.000009      0.000220
     -2.16314      8.95425      5.11394         0.000512     -0.000020      0.000588
     -1.55422      1.92804     13.60781        -0.000969     -0.001205      0.001571
      1.50610      0.33120     10.62667         0.000342      0.001095      0.000967
      2.78110      2.17845      7.46447        -0.000506     -0.000380      0.001719
      0.24096      3.79070      9.31623        -0.000144      0.000365      0.001252
     -3.82137      6.46890     13.05552        -0.000474     -0.000332      0.001485
     -1.62136      0.55796      7.07955        -0.000326      0.001600      0.001959
 -----------------------------------------------------------------------------------
    total drift:                               -0.001991     -0.002234      0.001861
```

The levels, in eV, are:

```
on the mesh  k = 0.5000 0.5000 0.0000  highest filled 0.0632  lowest empty 3.8026
on the mesh  k = 0.5000 0.0000 0.0000  highest filled 0.0316  lowest empty 3.7820
at an edge   k = -0.3333 0.3333 0.0000  highest filled 0.0437  lowest empty 3.7933
at an edge   k = 0.3333 0.0000 0.5000  highest filled 0.0248  lowest empty 3.7569
```

The gap is 3.7569 − 0.0632 = 3.6937 eV.

The stress that the unstrained cell keeps does work on any strain, which would favour one sign. So the strain energy is the energy less V₀ σ₀:ε, where ε is the whole strain of the relaxed cell. Together, the points are:

| misfit (%) | energy (meV/atom) | strain energy (meV/atom) | from the elastic tensor (meV/atom) | mean tension in the plane (GPa) | strain along the normal (%) | space group | gap (eV) |
| --- | --- | --- | --- | --- | --- | --- | --- |
| -2.0 | 2.12 | 2.11 | 2.02 | -0.543 | 1.88 | P1 | 3.624 |
| 0.0 | 0.00 | 0.00 | 0.00 | 0.000 | 0.00 | P1 | 3.656 |
| 2.0 | 1.85 | 1.87 | 2.02 | 0.447 | -1.61 | P1 | 3.694 |

The elastic tensor gives this plane a biaxial modulus M of 25.2 GPa, an energy of M e² per volume, and a strain along the normal of -0.86 e. The strain energies depart from that as the response stops being linear.

A strain can split a band edge or change which band it is, so the gap's slope is given for each side, from the unstrained point and the nearest other. For each 1% by which the misfit rises it is +16 meV when squeezed and +19 meV when stretched.

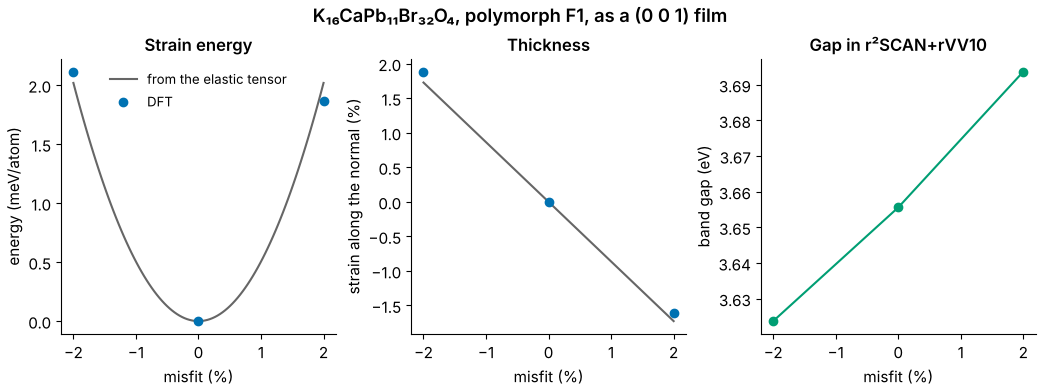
The strain energy of polymorph F1 when its (0 0 1) plane is stretched or squeezed equally in all directions (left), and its strain along the normal (middle) and its gap in DFT (right). The grey lines are what the elastic tensor predicts.

### How far to trust it

The error bars are those of the fits, and leave out the functional's error and the effect of temperature. These runs follow this polymorph alone, in its own cell and symmetry, so they would miss most transitions. These gaps are those of r²SCAN+rVV10, which are usually too small, so their changes mean more than their sizes.

## Ideal strength of K16CaPb11Br32O4, polymorph F1

The ideal strength is the highest stress that a perfect crystal bears before it gives way. A real one fails at its flaws far sooner, but the ideal strength sets the limit, and shows which bonds go first and whether shear or tension is the easier way to fail.

This polymorph has several orderings, and the values are for one of them: F1-1, 64 atoms in P1, standing for 77% of the weight at 300 K.

The settings and the unstrained structure are those of the elastic constants: VASP with plane waves up to 600 eV and r²SCAN+rVV10, in a cell of 64 atoms with a 2×2×1 k-mesh. There is no spin polarisation or spin–orbit coupling. A load is applied in steps, each to the last one's relaxed cell. One strain is imposed, and the other five and the atoms relax until those stresses match the unstrained cell's, to forces under 10 meV/Å, or 20 after eight points. A relaxation starts from a guess in the open learned potential PET-OMat, where that stays near the start. That guess could break a bond too soon, so where the stress falls by over 3% straight after its highest, the step is done again without it. A load ends once its stress has fallen by about 2% from its highest, or after twelve steps, or at a step that doesn't settle. So only the first peak is found, which may be a slip or a change of structure rather than a fracture. The first pull is across the most widely spaced planes. The shear slides the most widely spaced planes along their shortest repeat, in one sense only. The cell keeps whatever symmetry the load leaves it, so a weaker way of failing that breaks that symmetry, or needs a larger cell, would be missed. The numbers of k-points and of points in the Fourier grids stay as they were, so along a stretch the k-mesh gets finer and the grids coarser.

For each point the listings have VASP's last cycle, its energy in eV and its stress, and then the largest force. The stress is in kbar, in the order xx, yy, zz, xy, yz, zx, and is positive in compression. In the tables it is multiplied by −0.1 and resolved on the load. It is the true stress, and the strain is the engineering one. Normal stresses first have the finite basis's offset taken off, which is 0.032 GPa, with tension positive, times the unstrained volume over the cell's own. The unstrained cell keeps a stress of -0.002 -0.004 -0.004 -0.003 0.002 0.001 GPa, with tension positive and in the order xx, yy, zz, yz, xz, xy. Indices are the conventional cell's, and Cartesian directions refer to the frame that has x along a and y in the plane of a and b. The unstrained cell's last point was:

```
DAV:  14    -0.129698290378E+04    0.68394E-09   -0.31076E-09  1536   0.294E-04
   1 F= -.12969829E+04 E0= -.12969829E+04  d E =-.209994E-42
  in kB      -0.30148    -0.28793    -0.28034    -0.01303     0.02806    -0.02256
```

Gaps are followed on the k-mesh alone, whose points are in the calculated cell's reciprocal vectors, so the true one may be smaller.

The levels, in eV, are:

```
on the mesh  k = 0.5000 0.5000 0.0000  highest filled 0.2565  lowest empty 3.9573
on the mesh  k = 0.5000 0.0000 0.0000  highest filled 0.2288  lowest empty 3.9399
```

The gap is 3.9399 − 0.2565 = 3.6834 eV.

### The pull across (0 0 1)

In Cartesian axes the pull is along (0.00, 0.00, 1.00). Each step adds a strain of 4% to the last cell. Step 4, where the stress falls, started without a guess.

Step 1:

```
point 1
DAV:  13    -0.129653185659E+04    0.86117E-06   -0.30852E-06  1936   0.911E-03
   1 F= -.12965319E+04 E0= -.12965319E+04  d E =-.221429E-61
  in kB      -7.34223    -7.29991   -16.99614     0.48274    -0.02454     0.90400
  largest force 559.1 meV/Å
point 2
DAV:  14    -0.129676829426E+04   -0.42673E-06   -0.25027E-05  3864   0.176E-02
   1 F= -.12967683E+04 E0= -.12967683E+04  d E =-.353459E-47
  in kB      -1.15924    -1.58850    -9.38931     0.21422    -0.14205     0.20635
  largest force 41.6 meV/Å
point 3
DAV:  12    -0.129680703468E+04    0.29344E-05   -0.50346E-06  2096   0.127E-02
   1 F= -.12968070E+04 E0= -.12968070E+04  d E =-.272990E-38
  in kB      -0.19073    -0.29422    -6.45630    -0.03481     0.07689     0.14156
  largest force 57.2 meV/Å
point 4
DAV:  11    -0.129681527840E+04   -0.78238E-06   -0.12432E-05  2696   0.935E-03
   1 F= -.12968153E+04 E0= -.12968153E+04  d E =-.465950E-35
  in kB      -0.21706    -0.10054    -6.24320     0.05546     0.13258    -0.05817
  largest force 48.8 meV/Å
point 5
DAV:  11    -0.129681843134E+04    0.29470E-06   -0.10525E-05  2520   0.108E-02
   1 F= -.12968184E+04 E0= -.12968184E+04  d E =-.319680E-34
  in kB      -0.40227    -0.39451    -6.11241     0.00117     0.04298    -0.03806
  largest force 31.3 meV/Å
point 6
DAV:   9    -0.129682003701E+04    0.12668E-06   -0.13539E-05  2648   0.142E-02
   1 F= -.12968200E+04 E0= -.12968200E+04  d E =-.205148E-32
  in kB      -0.37467    -0.35428    -6.02643    -0.01030     0.00579    -0.04355
  largest force 19.8 meV/Å
point 7
DAV:   9    -0.129682040999E+04   -0.15211E-05   -0.29949E-06  1728   0.102E-02
   1 F= -.12968204E+04 E0= -.12968204E+04  d E =-.386322E-31
  in kB      -0.29352    -0.27997    -5.98260    -0.01293     0.03472    -0.04173
  largest force 9.5 meV/Å
```

The last point's cell, positions and forces are:

```
  volume of cell :     2078.91
      direct lattice vectors                 reciprocal lattice vectors
    11.604022250  0.064949331  0.064006910     0.085794391  0.041040295  0.027722692
    -5.055894733 10.612620275 -0.064122718    -0.000672614  0.094067046  0.026488309
    -3.161404796 -4.763185957 16.835065955    -0.000328752  0.000202255  0.059395316

 POSITION                                       TOTAL-FORCE (eV/Angst)
 -----------------------------------------------------------------------------------
     -0.06272      1.54705     16.23033         0.001196     -0.000065      0.000821
      1.47558      1.91686      9.72606         0.002407      0.002787      0.001429
      1.69455      3.99649      7.91483        -0.000219     -0.003143      0.000322
      3.19522      4.35311      1.40080        -0.001462      0.003699     -0.003011
      5.04716     -1.77820     10.44981        -0.000150      0.000097     -0.000258
      4.07487      4.38939     12.46481        -0.000056     -0.000018     -0.001741
     -0.94829      0.55940      2.19912        -0.000082     -0.000469      0.001053
      6.71708      2.80586      6.14476         0.000858     -0.000758      0.000133
      2.11464      8.77586      5.44903        -0.000317      0.000238      0.001223
     -2.30419      8.66021      0.16587         0.000407     -0.000145     -0.000660
     -2.97443     -2.07388     15.99659         0.000198      0.000278      0.001393
     -4.22242      2.51240     10.63824        -0.000600      0.000633     -0.000097
      6.47707      0.50457      1.86635        -0.001117      0.001301      0.001902
     -0.11518      4.34284      5.70492         0.000212     -0.000458      0.000156
      5.73121      6.73960      3.84452         0.000329     -0.000809     -0.001608
     -2.44768     -1.89326     10.67642        -0.000079     -0.000388      0.001632
      5.13970      0.45193     14.54817        -0.000750     -0.000923      0.000183
      0.53209      6.60804     13.90778        -0.000610     -0.000707     -0.000205
     -3.69814      6.27557      8.55900        -0.001322      0.000866     -0.002884
     -2.64950      4.86805      2.12345        -0.001355     -0.000407      0.001918
      1.22275      3.36456     16.27594         0.000663     -0.000716     -0.001905
      2.05385      6.21686     10.81675         0.002284      0.000559      0.003297
     -3.22353      5.75283      5.30000         0.000742      0.000581     -0.000344
      8.97952      0.86780      5.00783         0.002897      0.000608      0.007005
      3.57977      1.16941      0.40893        -0.000592      0.000169      0.002079
     -0.40808      7.54273      3.38245        -0.000030      0.001217     -0.001580
     -3.72974      1.04430     16.41109         0.000587      0.000011      0.000247
      7.37264     -0.13534      8.49976        -0.000545     -0.001720     -0.000072
     -5.35677      6.60834     11.42487         0.001837     -0.001104      0.004321
     -1.43499      4.64587     15.76037         0.000043     -0.000652     -0.001425
      2.92700      5.39798      4.80827        -0.001226     -0.000094     -0.004856
      6.08422      3.52621      3.02034         0.001389     -0.000294     -0.001053
     -0.58974     -1.08752     14.13220        -0.000503     -0.000561     -0.000123
      4.80805      0.36816      4.97236         0.001031      0.001290      0.000353
      3.15883     -1.92424     13.38935         0.001134     -0.000957     -0.000090
      0.19652      3.45385      2.55439        -0.000951     -0.000060     -0.000748
      5.25302      4.27791      8.64703         0.000291     -0.000774     -0.000735
      3.67487      8.65352      2.21781         0.000396      0.000107      0.004226
     -4.83133      3.43645     13.81257        -0.000593      0.000524     -0.000294
      7.22923     -1.33459     13.13675        -0.000501     -0.000845     -0.000999
      3.20015      5.41545     15.71341         0.000284      0.000135      0.000985
      5.33160      8.15987      6.90760         0.000803      0.000037      0.001384
     -2.23405      3.30460      8.00044        -0.001176     -0.002102     -0.002597
      8.67644      2.33191      0.17036        -0.000714      0.000091     -0.000089
     -3.81552      9.08513      2.99092        -0.000205      0.000505      0.001850
     -0.04409      7.13849      7.44534        -0.000062      0.000260      0.001260
      1.25088      2.91666     13.36556         0.000914     -0.000677     -0.001923
      4.42826      1.30685     11.36957         0.001617      0.001109      0.000282
      1.04755      1.15560      5.86751        -0.000955      0.000994     -0.000113
     -1.91776      5.16974     11.81430        -0.002073      0.000106      0.000536
      2.12732     -1.24662      8.91819        -0.000374      0.000465      0.000687
     -1.41953      1.05665     11.02847         0.000377      0.000337      0.000354
      6.67169      6.52935      0.28944         0.000353     -0.000438     -0.000387
      3.18187      2.81986      2.96825        -0.000772     -0.001906     -0.001806
      1.25270     -0.41771     16.41283        -0.002017     -0.000786      0.003773
      2.77219      5.87870      7.84945         0.000165      0.002663      0.003141
      1.88640      6.12183      1.42846         0.001544     -0.003020      0.001370
     -2.14909      8.70497      5.31452        -0.001335      0.000030     -0.002697
     -1.46078      1.77083     14.42327        -0.000991     -0.000530     -0.001082
      1.54295      0.39620     11.30547         0.001114      0.003963     -0.000640
      2.88735      2.04542      8.04696        -0.000026      0.003513      0.003539
      0.30107      3.77746      9.72893        -0.001767     -0.000594      0.001404
     -3.65073      6.30374     13.69357        -0.000114     -0.001748     -0.008802
     -1.36683      0.36557      7.50518        -0.000431     -0.001308     -0.009437
 -----------------------------------------------------------------------------------
    total drift:                               -0.001541     -0.000671     -0.006932
```

The levels, in eV, are:

```
on the mesh  k = 0.5000 0.0000 0.0000  highest filled 0.1922  lowest empty 3.8868
on the mesh  k = 0.0000 0.5000 0.0000  highest filled 0.1460  lowest empty 3.8516
```

The gap is 3.8516 − 0.1922 = 3.6594 eV.

Step 2:

```
point 1
DAV:  12    -0.129611134935E+04   -0.44902E-06   -0.56098E-06  2256   0.102E-02
   1 F= -.12961113E+04 E0= -.12961113E+04  d E =-.148882E-49
  in kB      -6.87269    -7.03736   -21.06153     0.42823     0.11646     0.83730
  largest force 576.0 meV/Å
point 2
DAV:  18    -0.129637594890E+04    0.61328E-06   -0.10969E-05  2448   0.119E-02
   1 F= -.12963759E+04 E0= -.12963759E+04  d E =-.545146E-37
  in kB      -0.94860    -1.32294   -12.69215     0.21703    -0.06316     0.15060
  largest force 47.7 meV/Å
point 3
DAV:  14    -0.129643212644E+04    0.15190E-05   -0.20660E-06  1832   0.102E-02
   1 F= -.12964321E+04 E0= -.12964321E+04  d E =-.181843E-31
  in kB      -0.40205    -0.42748   -10.17286     0.13361     0.08397     0.03841
  largest force 61.8 meV/Å
point 4
DAV:  12    -0.129645678741E+04    0.18343E-05   -0.79816E-06  2408   0.154E-02
   1 F= -.12964568E+04 E0= -.12964568E+04  d E =-.306861E-32
  in kB      -0.30427    -0.06556    -8.55526     0.05855     0.10966    -0.10242
  largest force 51.1 meV/Å
point 5
DAV:  11    -0.129646515904E+04   -0.13948E-06   -0.86216E-06  2656   0.101E-02
   1 F= -.12964652E+04 E0= -.12964652E+04  d E =-.581491E-31
  in kB      -0.22477    -0.04333    -8.12974    -0.07910    -0.03048    -0.07033
  largest force 43.1 meV/Å
point 6
DAV:  11    -0.129646896550E+04   -0.13811E-05   -0.15020E-05  2992   0.110E-02
   1 F= -.12964690E+04 E0= -.12964690E+04  d E =-.111065E-36
  in kB      -0.21350    -0.23714    -8.20473    -0.07186     0.09509    -0.00102
  largest force 60.9 meV/Å
point 7
DAV:   9    -0.129647166204E+04   -0.25970E-06   -0.21043E-05  3320   0.175E-02
   1 F= -.12964717E+04 E0= -.12964717E+04  d E =-.201301E-34
  in kB      -0.38587    -0.32608    -8.29454     0.00646     0.02903    -0.03675
  largest force 40.2 meV/Å
point 8
DAV:   8    -0.129647295188E+04   -0.20102E-05   -0.17612E-05  3312   0.171E-02
   1 F= -.12964730E+04 E0= -.12964730E+04  d E =-.159881E-34
  in kB      -0.26715    -0.34359    -8.24494    -0.01398     0.06759    -0.07152
  largest force 19.0 meV/Å
point 9
DAV:   9    -0.129647367335E+04   -0.18801E-07   -0.32002E-06  1824   0.119E-02
   1 F= -.12964737E+04 E0= -.12964737E+04  d E =-.819510E-36
  in kB      -0.25782    -0.24736    -8.08563    -0.00905     0.04035    -0.02580
  largest force 11.9 meV/Å
```

The last point's cell, positions and forces are:

```
  volume of cell :     2102.96
      direct lattice vectors                 reciprocal lattice vectors
    11.448560246  0.112079266  0.089568129     0.086734138  0.041350432  0.026621835
    -4.943974056 10.442583928 -0.112465239    -0.001136730  0.095501346  0.025792712
    -3.103720235 -4.768191056 17.518148796    -0.000450759  0.000401692  0.057113130

 POSITION                                       TOTAL-FORCE (eV/Angst)
 -----------------------------------------------------------------------------------
     -0.06380      1.42126     16.88688         0.001140     -0.000160     -0.003364
      1.48788      2.07821     10.18036         0.002956     -0.005638      0.004156
      1.67882      4.00016      8.19698        -0.000466      0.002621     -0.000338
      3.28075      4.42952      1.54385         0.003923     -0.001468      0.001876
      4.95735     -1.78974     10.89549        -0.002806     -0.001555     -0.000219
      3.98920      4.34953     13.00762         0.001253      0.001205     -0.000363
     -0.94247      0.54615      2.49176        -0.001051     -0.000250      0.002375
      6.64035      2.89891      6.24951         0.002743      0.000010     -0.003400
      2.12777      8.60739      5.70227        -0.001480      0.000694     -0.002662
     -2.29946      8.55827     -0.02359         0.002768     -0.002183     -0.001310
     -2.92946     -2.17622     16.71629        -0.000547     -0.000282      0.002020
     -4.10580      2.76725     11.05337        -0.000158     -0.000997      0.000849
      6.26644      0.37060      1.99332         0.000763     -0.000617     -0.000298
     -0.08132      4.24229      5.91375        -0.000682      0.001496      0.000132
      5.69424      6.57109      3.80256         0.000609     -0.002104      0.000948
     -2.25828     -1.87347     11.51224         0.001717     -0.004403     -0.005141
      5.03660      0.57036     14.96341        -0.000481     -0.001302     -0.000767
      0.49754      6.45624     14.63517         0.003271      0.001704      0.007415
     -3.61756      6.21744      8.51039         0.002071     -0.001953      0.004021
     -2.58664      4.78622      2.08921         0.000314     -0.001290      0.001104
      1.22266      3.25486     16.95596        -0.000990      0.000766      0.003115
      2.15534      6.13096     11.11164        -0.000184     -0.001038      0.003471
     -3.09963      5.56469      5.30842         0.002022     -0.001231     -0.002707
      8.87574      0.81385      5.36111        -0.002440      0.001927     -0.000013
      3.41695      1.21478      0.46140         0.001968      0.001820      0.000685
     -0.22518      7.42768      3.62457        -0.001148      0.002108      0.000056
     -3.72881      0.93174     17.02565         0.001043     -0.001134     -0.000999
      7.50807     -0.55630      8.96979         0.002767     -0.002692     -0.000845
     -5.05543      6.24034     11.68408         0.000866      0.006108      0.007528
     -1.47127      4.46597     16.47284         0.000506      0.000652     -0.001494
      2.99275      5.25835      5.06838        -0.000621     -0.001736     -0.000821
      6.10911      3.39835      3.08722        -0.000908      0.000121     -0.000303
     -0.58521     -1.21612     14.71552         0.001830     -0.001218      0.000611
      4.74663      0.40337      5.22863         0.000053      0.000198     -0.000406
      3.10509     -1.86561     13.86805         0.000497     -0.001806     -0.000334
      0.22965      3.44757      2.64244        -0.001367      0.001219     -0.000587
      5.21524      4.26028      8.82121        -0.001977     -0.000837      0.000687
      3.67149      8.51054      2.24086        -0.000040      0.001374     -0.002568
     -4.75059      3.32641     14.32282         0.001450      0.001799      0.004036
      7.10275     -1.45680     13.85805        -0.003449      0.005712      0.000618
      3.23476      5.23297     16.28451        -0.001239      0.000423     -0.001266
      5.48886      7.99093      6.80684        -0.000447      0.004958      0.002623
     -2.24320      3.15930      8.27518         0.002312      0.000139      0.001095
      8.57529      2.14277      0.33417         0.000105     -0.001429     -0.005134
     -3.62145      8.86585      2.95160        -0.000465     -0.000073      0.000938
     -0.15574      7.02284      7.74167         0.000832     -0.001013     -0.001100
      1.33555      2.75077     14.07256        -0.000125     -0.004207     -0.004444
      4.47887      1.34228     11.71577        -0.001812      0.002486      0.002309
      1.09616      1.11864      6.11053        -0.000052      0.000812      0.001240
     -1.65109      4.93977     12.58996        -0.006786      0.001455     -0.001744
      1.87234     -1.15615      9.33961         0.001983     -0.004032     -0.001152
     -1.41483      1.14162     11.58214         0.000570     -0.002521     -0.001503
      6.60134      6.38886      0.24276        -0.001259     -0.001172      0.000287
      3.18798      2.85951      3.08485         0.000973     -0.000621      0.000128
      1.25226     -0.51219     17.13885        -0.001634      0.000577     -0.000408
      2.77279      5.88257      8.11690         0.001757     -0.003093      0.001295
      1.83679      6.08470      1.40154        -0.004482      0.002265      0.000948
     -2.12172      8.58875      5.39737         0.000973     -0.000623     -0.001989
     -1.43196      1.66275     15.04167        -0.000009      0.002136      0.003262
      1.51361      0.53696     11.73818        -0.002707      0.002107      0.006224
      2.84884      2.05821      8.43336         0.005129      0.005730     -0.007550
      0.25158      3.88213      9.98471        -0.007334      0.007972     -0.005017
     -3.58549      6.21270     14.14133        -0.000133     -0.002881     -0.004936
     -1.25862      0.17634      7.78680        -0.001886     -0.005035     -0.000869
 -----------------------------------------------------------------------------------
    total drift:                               -0.001992     -0.001830     -0.000743
```

The levels, in eV, are:

```
on the mesh  k = 0.5000 0.0000 0.0000  highest filled 0.0957  lowest empty 3.8174
on the mesh  k = 0.0000 0.5000 0.0000  highest filled 0.0524  lowest empty 3.7465
```

The gap is 3.7465 − 0.0957 = 3.6508 eV.

Step 3:

```
point 1
DAV:  12    -0.129600375188E+04    0.16321E-06   -0.35961E-06  2080   0.105E-02
   1 F= -.12960038E+04 E0= -.12960038E+04  d E =-.324261E-96
  in kB       0.06435     0.23004    -8.85796    -0.06110    -0.04139     0.04746
  largest force 57.1 meV/Å
point 2
DAV:  13    -0.129601645661E+04    0.11071E-05   -0.44923E-06  1888   0.111E-02
   1 F= -.12960165E+04 E0= -.12960165E+04  d E =-.299481E-67
  in kB      -0.23923    -0.30421    -9.80398    -0.01173     0.02813    -0.01736
  largest force 29.7 meV/Å
point 3
DAV:   9    -0.129601888586E+04    0.18061E-05   -0.81352E-06  2368   0.159E-02
   1 F= -.12960189E+04 E0= -.12960189E+04  d E =-.412653E-61
  in kB      -0.32010    -0.38038    -9.98582    -0.01349     0.01121    -0.05030
  largest force 9.8 meV/Å
point 4
DAV:  10    -0.129601952185E+04    0.67515E-06   -0.87740E-06  2464   0.142E-02
   1 F= -.12960195E+04 E0= -.12960195E+04  d E =-.765965E-55
  in kB      -0.33649    -0.32359   -10.05733    -0.00960     0.03726    -0.03232
  largest force 9.6 meV/Å
point 5
DAV:   9    -0.129601999356E+04    0.90714E-06   -0.29837E-06  1808   0.111E-02
   1 F= -.12960200E+04 E0= -.12960200E+04  d E =-.124725E-51
  in kB      -0.29439    -0.28130    -9.97741    -0.01095     0.03138    -0.02247
  largest force 3.6 meV/Å
```

The last point's cell, positions and forces are:

```
  volume of cell :     2135.43
      direct lattice vectors                 reciprocal lattice vectors
    11.259985093  0.174913480  0.075048928     0.087999275  0.041153407  0.025732442
    -4.804057890 10.340078072 -0.107872753    -0.001659570  0.096198622  0.024787833
    -3.107736210 -4.749228491 18.223123318    -0.000372234  0.000399969  0.054916093

 POSITION                                       TOTAL-FORCE (eV/Angst)
 -----------------------------------------------------------------------------------
     -0.08343      1.42048     17.60038        -0.000772      0.000267     -0.000730
      1.33035      2.14667     10.55685         0.000694      0.000217      0.001085
      1.59670      4.03149      8.54850        -0.000698      0.001084     -0.000646
      3.29366      4.54199      1.65798         0.000088     -0.002480      0.001141
      4.79917     -1.76030     11.33274        -0.000415     -0.000347      0.001210
      3.83998      4.37366     13.50543         0.000459     -0.000649     -0.000274
     -0.84240      0.51889      2.98112        -0.000579      0.000670      0.002201
      6.30653      3.03769      6.36776        -0.000094      0.001014     -0.000562
      2.14220      8.58453      6.06216        -0.001346      0.000373      0.001925
     -5.31531      3.77625     17.98549        -0.002108     -0.000711      0.001002
     -2.88934     -2.24372     17.48339        -0.000126     -0.000642      0.001307
     -4.05858      2.84357     11.47553        -0.000313     -0.000833     -0.000233
      6.15105      0.36731      2.04008         0.000176      0.000497      0.000534
     -0.04062      4.23294      6.16205        -0.000140      0.000760     -0.000289
      5.59769      6.50428      3.85712         0.000548     -0.000424     -0.000597
     -2.24458     -1.85141     12.09847         0.000457     -0.000085      0.001120
      4.81468      0.71754     15.36860        -0.000206      0.000158      0.000020
      5.20685     -3.75426     15.60048        -0.000325      0.000041      0.000999
     -3.56786      6.18345      8.67550         0.000556     -0.000360      0.000303
     -2.49223      4.80793      2.14487        -0.000094     -0.000899     -0.000589
      1.21244      3.26364     17.61335         0.000344      0.002463     -0.001026
      2.19439      6.12600     11.41860         0.000524     -0.000120      0.000102
     -3.04889      5.44974      5.47440        -0.000854     -0.000840     -0.000791
      8.61826      0.93218      5.68697        -0.000576      0.000572     -0.000950
      3.28764      1.26223      0.54478         0.000216      0.000107     -0.000719
      0.01753      7.13265      4.05003         0.000512     -0.000625     -0.001067
     -3.72979      0.87271     17.66805        -0.000097     -0.000341      0.000517
      7.46550     -0.68806      9.37563         0.001034      0.000495      0.001165
     -4.86920      6.13952     12.12048         0.000105      0.000336     -0.001179
     -1.50481      4.43104     17.16397         0.000339     -0.000090      0.000460
      3.18788      5.00731      5.46497         0.000453     -0.000799     -0.001313
      6.10986      3.38378      3.11763         0.000700      0.000399     -0.000326
     -0.60212     -1.25432     15.43154        -0.001375      0.000401     -0.000558
      4.65147      0.37888      5.22865        -0.000119      0.000729     -0.000387
      2.97160     -1.77583     14.28071        -0.000340     -0.000204      0.001036
      0.25783      3.45700      2.77060        -0.000861     -0.000059     -0.000912
      5.13591      4.26414      9.16026         0.001137     -0.000131     -0.000258
      3.72116      8.48171      2.22327        -0.000032     -0.000915      0.000372
     -4.65869      3.26991     14.80296         0.001263     -0.000564      0.000144
      6.93897     -1.41345     14.47536         0.000571      0.000367     -0.000888
      3.19454      5.18455     16.69570         0.000044      0.000354      0.000421
      5.46730      8.00152      6.86239        -0.000527     -0.000341      0.000119
     -2.24995      3.11112      8.61521        -0.000371     -0.000224      0.000438
      8.57624      2.00954      0.53477        -0.000555      0.000400      0.001919
     -3.34432      8.60668      2.93577        -0.000037     -0.000420     -0.000967
     -0.22494      7.02240      8.07955         0.001146      0.000351     -0.000549
      1.44710      2.45804     14.78149        -0.000769     -0.000206      0.000456
      4.37972      1.41528     12.04791         0.000367      0.000430     -0.000587
      1.08705      1.10580      6.35036        -0.001335      0.000093     -0.001208
     -1.40809      4.88080     13.28156        -0.000247      0.000248      0.000641
      1.59462     -1.11694      9.73697        -0.000112     -0.000540     -0.000680
     -1.49525      1.18146     12.23319        -0.000094      0.000418     -0.000704
      6.58508      6.36996      0.16492         0.000664     -0.000336      0.000644
      3.17829      2.91958      3.16727         0.000971      0.000863      0.000896
      1.21716     -0.48470     17.92802         0.001908     -0.000175     -0.002047
      2.74492      5.89245      8.45005         0.000462     -0.000373      0.000055
      1.80366      6.13784      1.37832        -0.001613      0.003188     -0.000319
     -2.02861      8.44306      5.50324         0.000053      0.001074      0.001005
     -1.41228      1.59312     15.69357         0.000085      0.000291     -0.000915
      1.39156      0.61513     12.13760         0.000258     -0.000382     -0.000611
      2.72114      2.08948      8.83069         0.001021     -0.002356     -0.001515
      0.14550      3.98349     10.31376        -0.000861     -0.000941     -0.000042
     -3.49151      6.15144     14.61359        -0.000129     -0.000615      0.000955
     -1.22559      0.14106      8.06123         0.000964      0.000365      0.000243
 -----------------------------------------------------------------------------------
    total drift:                               -0.000036      0.001213     -0.000338
```

The levels, in eV, are:

```
on the mesh  k = 0.5000 0.0000 0.0000  highest filled -0.0549  lowest empty 3.7154
on the mesh  k = 0.0000 0.5000 0.0000  highest filled -0.0918  lowest empty 3.6539
```

The gap is 3.6539 − (-0.0549) = 3.7088 eV.

Step 4:

```
point 1
DAV:  12    -0.129511418595E+04    0.10471E-05   -0.23681E-05  3424   0.151E-02
   1 F= -.12951142E+04 E0= -.12951142E+04  d E =-.367301E-53
  in kB      -6.45463    -6.51923   -23.73947     0.38262     0.07558     0.67704
  largest force 541.9 meV/Å
point 2
DAV:  15    -0.129540979947E+04    0.24552E-05   -0.59786E-06  2144   0.138E-02
   1 F= -.12954098E+04 E0= -.12954098E+04  d E =-.186365E-39
  in kB      -0.69831    -0.56562   -14.13656     0.23804     0.02296     0.01563
  largest force 60.9 meV/Å
point 3
DAV:  12    -0.129545400847E+04    0.21436E-05   -0.42359E-06  2040   0.163E-02
   1 F= -.12954540E+04 E0= -.12954540E+04  d E =-.141107E-37
  in kB      -0.28914    -0.17867   -12.13736     0.05273     0.03124     0.04852
  largest force 34.7 meV/Å
point 4
DAV:  11    -0.129547073440E+04   -0.25416E-05   -0.28681E-05  3064   0.138E-02
   1 F= -.12954707E+04 E0= -.12954707E+04  d E =-.295084E-38
  in kB      -0.40210    -0.23256   -11.32308     0.10421    -0.02252     0.02706
  largest force 36.9 meV/Å
point 5
DAV:  12    -0.129548430030E+04    0.31124E-06   -0.15337E-05  3064   0.178E-02
   1 F= -.12954843E+04 E0= -.12954843E+04  d E =-.502772E-42
  in kB      -0.27527    -0.22784   -10.68677     0.05585    -0.04092    -0.08747
  largest force 30.4 meV/Å
point 6
DAV:  12    -0.129549454837E+04    0.57532E-06   -0.13130E-05  3064   0.139E-02
   1 F= -.12954945E+04 E0= -.12954945E+04  d E =-.140149E-44
  in kB      -0.32641    -0.44110   -10.06166    -0.01320     0.01771    -0.14267
  largest force 34.6 meV/Å
point 7
DAV:  11    -0.129549876912E+04   -0.17630E-05   -0.10756E-05  3008   0.111E-02
   1 F= -.12954988E+04 E0= -.12954988E+04  d E =-.115139E-46
  in kB      -0.40614    -0.41496    -9.74857    -0.10122     0.15926    -0.10032
  largest force 34.2 meV/Å
point 8
DAV:   9    -0.129550071436E+04    0.13880E-06   -0.75061E-06  2320   0.130E-02
   1 F= -.12955007E+04 E0= -.12955007E+04  d E =-.426460E-49
  in kB      -0.20599    -0.24810    -9.62949    -0.07318     0.07341     0.02729
  largest force 32.2 meV/Å
point 9
DAV:   9    -0.129550204290E+04    0.49525E-06   -0.51030E-06  2048   0.125E-02
   1 F= -.12955020E+04 E0= -.12955020E+04  d E =-.484925E-49
  in kB      -0.18896    -0.18605    -9.81578    -0.02622    -0.04832     0.00590
  largest force 18.9 meV/Å
point 10
DAV:   9    -0.129550314481E+04    0.23710E-05   -0.79682E-06  2560   0.153E-02
   1 F= -.12955031E+04 E0= -.12955031E+04  d E =-.186094E-50
  in kB      -0.34945    -0.32633    -9.72777     0.01325     0.05231    -0.13689
  largest force 22.9 meV/Å
point 11
DAV:  10    -0.129550427221E+04    0.24478E-05   -0.91112E-06  2568   0.120E-02
   1 F= -.12955043E+04 E0= -.12955043E+04  d E =-.197545E-55
  in kB      -0.22123    -0.32401    -9.67289    -0.04778     0.08702    -0.12145
  largest force 19.8 meV/Å
point 12
DAV:  11    -0.129550531348E+04   -0.71371E-06   -0.67850E-06  2152   0.889E-03
   1 F= -.12955053E+04 E0= -.12955053E+04  d E =-.348657E-55
  in kB      -0.21239    -0.31447    -9.94055    -0.03630     0.08293    -0.01520
  largest force 25.0 meV/Å
point 13
DAV:   8    -0.129550698730E+04   -0.29621E-05   -0.13618E-05  2936   0.143E-02
   1 F= -.12955070E+04 E0= -.12955070E+04  d E =-.796591E-57
  in kB      -0.21936    -0.27016    -9.89458    -0.03754    -0.01299     0.00732
  largest force 17.2 meV/Å
```

The last point's cell, positions and forces are:

```
  volume of cell :     2168.87
      direct lattice vectors                 reciprocal lattice vectors
    11.065291756  0.323430542  0.131184907     0.088909149  0.040204950  0.024323076
    -4.583062027 10.216540842 -0.134825604    -0.003112110  0.096799147  0.023848852
    -3.026896004 -4.763001138 18.937365208    -0.000638058  0.000410655  0.052806956

 POSITION                                       TOTAL-FORCE (eV/Angst)
 -----------------------------------------------------------------------------------
      0.01621      1.43187     18.37654         0.002285      0.003642     -0.002266
      1.20709      2.28849     11.06617         0.000954     -0.001152      0.000023
      1.62827      4.05051      8.94293        -0.000747     -0.001301     -0.000733
      3.12698      4.62452      1.75982         0.000395     -0.005113     -0.002029
      4.93708     -1.67680     12.00972         0.004075      0.001410      0.002314
      3.82905      4.46180     14.13647         0.000345      0.002229     -0.001250
     -0.75375      0.46825      2.95334        -0.006543     -0.007280      0.001926
      6.22965      3.14045      6.42588        -0.003673     -0.000942      0.000186
      6.72146     -1.38657      6.76358         0.000940      0.003219      0.004726
     -5.04512      3.70075     18.52767         0.000314      0.000686      0.000704
     -2.74260     -2.31992     18.14069         0.000385      0.000769      0.003724
     -3.98176      2.45734     11.53891        -0.000263     -0.003764      0.000221
      6.06623      0.53047      2.10336         0.003382     -0.000722     -0.004867
      0.07615      4.16547      6.47284        -0.000868     -0.002268     -0.002804
      5.49731      6.63508      4.20409         0.000575      0.000234      0.001786
     -1.93532     -1.93141     12.36300        -0.001242     -0.000988      0.000875
      4.86519      0.72409     15.85351        -0.001854      0.002700     -0.004617
      5.06069     -3.49516     16.43944         0.001172     -0.002043     -0.004378
     -3.40073      6.13831      8.91490        -0.003192      0.004587      0.006086
     -2.43464      4.84616      2.14989        -0.005084     -0.000902     -0.000945
      1.33681      3.24638     18.28419        -0.001444      0.002618      0.002696
      2.48955      6.07883     11.69826        -0.000003      0.000255      0.001933
     -2.87058      5.40439      5.65639         0.002042      0.000152     -0.002709
      8.60183      1.06463      5.85934        -0.003436      0.002739     -0.009213
      3.08993      1.28471      0.76414         0.001819     -0.003910     -0.004429
      0.47335      7.00801      4.49395         0.000358     -0.000980     -0.006355
     -3.57502      0.75246     18.32257        -0.001707     -0.005413     -0.003068
      7.30987     -0.34450      9.93117        -0.001281      0.002220     -0.002518
     -4.44399      5.74918     12.44052        -0.000832      0.000284     -0.003045
     -1.39296      4.44592     17.86485         0.001566      0.001846      0.000018
      3.31828      4.82778      5.83231         0.005186     -0.001903      0.004543
      6.01188      3.58476      3.16132         0.001267     -0.000219     -0.000514
     -0.42222     -1.27903     16.23777        -0.006380     -0.001810      0.000815
      4.59123      0.46897      5.18689        -0.002141     -0.001755      0.005009
      2.94222     -1.73750     14.64106        -0.001182      0.001462      0.003862
      0.16178      3.45588      3.10719         0.005379      0.007432     -0.000737
      5.18417      4.22165      9.35019        -0.000754     -0.000232     -0.004113
      3.83810      8.48050      2.18357         0.002358     -0.000668     -0.006681
     -4.41071      3.14639     15.32968        -0.000708     -0.001749      0.000308
      6.98496     -1.52367     14.92409         0.000971     -0.000791     -0.000958
      3.25286      5.19551     17.32434        -0.001342      0.000603      0.004065
      5.38348      7.98248      7.21183         0.001712      0.000844     -0.004251
     -2.05273      3.10461      8.90661        -0.002655     -0.000563      0.001836
      8.47216      2.17929      0.60700         0.007286      0.000221      0.007985
     -3.03276      8.31143      2.95170        -0.000647     -0.001632     -0.002914
     -0.18693      7.12248      8.45461         0.001281     -0.002019     -0.003012
      1.64982      2.27267     15.51903         0.000256     -0.000238      0.000999
      4.29887      1.52002     12.53956        -0.000387      0.001524      0.000591
      1.24683      1.04155      6.83302        -0.000720     -0.001636     -0.001676
     -0.82272      4.76650     13.98486         0.005137      0.000844      0.000898
      0.94425     -1.11190     10.38647         0.008329     -0.004345      0.014406
     -1.58258      1.13065     13.07966         0.000455     -0.000400     -0.005482
      3.60145      1.61053     18.96258         0.002732      0.000834     -0.000986
      3.06610      3.02113      3.30372         0.001647      0.002902      0.002588
      1.26091     -0.46918     18.81673        -0.002256     -0.002402     -0.001130
      2.82917      5.86891      8.71456        -0.001387     -0.002416      0.003778
      1.75960      6.27882      1.37178        -0.003597      0.001671      0.002419
     -1.76129      8.30738      5.56461        -0.002561      0.001145      0.000421
     -1.25182      1.52815     16.39227        -0.003619      0.002157      0.004473
      1.27191      0.78068     12.68651         0.001191     -0.002129     -0.006827
      2.67389      2.11753      9.39476         0.003714      0.002566      0.004300
      0.16186      4.18373     10.69255         0.001351      0.000148     -0.001752
     -3.14335      5.91844     14.95976         0.000279      0.005554      0.006384
     -1.16096      0.14652      8.31731        -0.008631      0.004188     -0.000637
 -----------------------------------------------------------------------------------
    total drift:                               -0.003156      0.001785     -0.004463
```

The levels, in eV, are:

```
on the mesh  k = 0.0000 0.5000 0.0000  highest filled -0.1768  lowest empty 3.5214
```

The gap is 3.5214 − (-0.1768) = 3.6982 eV.

Step 5:

```
point 1
DAV:  12    -0.129494184134E+04    0.28024E-05   -0.41703E-06  2080   0.899E-03
   1 F= -.12949418E+04 E0= -.12949418E+04  d E =-.583358E-55
  in kB       0.01896    -0.04936   -10.32983    -0.02270    -0.11962    -0.05548
  largest force 141.7 meV/Å
point 2
DAV:  12    -0.129496068970E+04    0.11041E-05   -0.20216E-05  3344   0.108E-02
   1 F= -.12949607E+04 E0= -.12949607E+04  d E =-.382402E-45
  in kB      -0.24350    -0.32958   -10.47049     0.01588     0.03284     0.02990
  largest force 62.5 meV/Å
point 3
DAV:  11    -0.129496753426E+04    0.30185E-05   -0.45162E-06  2088   0.161E-02
   1 F= -.12949675E+04 E0= -.12949675E+04  d E =-.841518E-43
  in kB      -0.39405    -0.40640   -10.54987     0.00444     0.05177    -0.02419
  largest force 42.7 meV/Å
point 4
DAV:  12    -0.129497038509E+04   -0.17993E-05   -0.22018E-05  3312   0.107E-02
   1 F= -.12949704E+04 E0= -.12949704E+04  d E =-.104688E-41
  in kB      -0.38674    -0.33418   -10.67716    -0.01025     0.06719    -0.04614
  largest force 28.9 meV/Å
point 5
DAV:  10    -0.129497093009E+04    0.22252E-05   -0.44386E-06  1992   0.122E-02
   1 F= -.12949709E+04 E0= -.12949709E+04  d E =-.234157E-40
  in kB      -0.30148    -0.23710   -10.66271    -0.02176     0.04914    -0.01840
  largest force 12.0 meV/Å
point 6
DAV:   7    -0.129497110054E+04   -0.27754E-05   -0.81277E-06  2400   0.173E-02
   1 F= -.12949711E+04 E0= -.12949711E+04  d E =-.199067E-39
  in kB      -0.26223    -0.23865   -10.63954    -0.00919     0.02921    -0.01201
  largest force 9.0 meV/Å
point 7
DAV:  12    -0.129495988280E+04    0.75579E-06   -0.10492E-05  2712   0.197E-02
   1 F= -.12949599E+04 E0= -.12949599E+04  d E =-.470666E-37
  in kB      -0.19460    -0.43022   -10.67837     0.08604    -0.10926     0.01591
  largest force 101.0 meV/Å
point 8
DAV:  12    -0.129497145087E+04    0.14286E-05   -0.60327E-06  2168   0.186E-02
   1 F= -.12949715E+04 E0= -.12949715E+04  d E =-.122316E-37
  in kB      -0.26075    -0.27711   -10.67134     0.00569     0.00423    -0.00756
  largest force 20.2 meV/Å
point 9
DAV:   8    -0.129497242300E+04   -0.27633E-05   -0.35129E-06  1952   0.107E-02
   1 F= -.12949724E+04 E0= -.12949724E+04  d E =-.470867E-37
  in kB      -0.24547    -0.30509   -10.69152     0.01757    -0.01229    -0.01255
  largest force 27.1 meV/Å
point 10
DAV:  10    -0.129497557880E+04    0.65453E-06   -0.97232E-06  2256   0.144E-02
   1 F= -.12949756E+04 E0= -.12949756E+04  d E =-.163822E-36
  in kB      -0.21019    -0.32053   -10.65480     0.01162    -0.02676    -0.02295
  largest force 26.3 meV/Å
point 11
DAV:  12    -0.129497557768E+04    0.20034E-05   -0.39812E-06  2056   0.898E-03
   1 F= -.12949756E+04 E0= -.12949756E+04  d E =-.350172E-75
  in kB      -0.19002    -0.30456   -10.63798     0.01065    -0.02481    -0.02266
  largest force 24.6 meV/Å
point 12
DAV:  10    -0.129497931631E+04    0.11722E-05   -0.63663E-06  2176   0.120E-02
   1 F= -.12949793E+04 E0= -.12949793E+04  d E =-.102330E-48
  in kB      -0.33373    -0.29023   -10.67070     0.00976     0.01815     0.01588
  largest force 28.0 meV/Å
point 13
DAV:  10    -0.129498629360E+04   -0.11692E-05   -0.16039E-05  3000   0.156E-02
   1 F= -.12949863E+04 E0= -.12949863E+04  d E =-.189888E-40
  in kB      -0.46602    -0.22998   -10.59356     0.00512     0.06453     0.06862
  largest force 39.5 meV/Å
point 14
DAV:  10    -0.129499225137E+04    0.15803E-07   -0.16067E-05  2848   0.152E-02
   1 F= -.12949923E+04 E0= -.12949923E+04  d E =-.226921E-40
  in kB      -0.55601    -0.16068   -10.43271    -0.00136     0.10012     0.10920
  largest force 58.1 meV/Å
point 15
DAV:  10    -0.129499743732E+04    0.10488E-05   -0.23143E-05  3376   0.255E-02
   1 F= -.12949974E+04 E0= -.12949974E+04  d E =-.556944E-40
  in kB      -0.60882    -0.09537   -10.11519    -0.01990     0.14530     0.11055
  largest force 69.4 meV/Å
point 16
DAV:  11    -0.129500400139E+04   -0.13919E-05   -0.19467E-05  3088   0.125E-02
   1 F= -.12950040E+04 E0= -.12950040E+04  d E =-.277684E-37
  in kB      -0.59586    -0.07389    -9.78250    -0.04310     0.12409     0.03799
  largest force 77.4 meV/Å
point 17
DAV:  12    -0.129501021963E+04    0.60489E-06   -0.90927E-06  2488   0.227E-02
   1 F= -.12950102E+04 E0= -.12950102E+04  d E =-.510700E-35
  in kB      -0.45526    -0.19117    -9.52231    -0.03524     0.12396    -0.07625
  largest force 50.2 meV/Å
point 18
DAV:   9    -0.129501407325E+04    0.65399E-06   -0.24305E-05  3552   0.158E-02
   1 F= -.12950141E+04 E0= -.12950141E+04  d E =-.856518E-35
  in kB      -0.38644    -0.26820    -9.46420    -0.02603     0.06898    -0.05516
  largest force 32.5 meV/Å
point 19
DAV:   9    -0.129501653791E+04    0.15562E-05   -0.57701E-06  2136   0.133E-02
   1 F= -.12950165E+04 E0= -.12950165E+04  d E =-.833145E-35
  in kB      -0.26466    -0.14449    -9.59513    -0.04358     0.03288    -0.03853
  largest force 33.7 meV/Å
```

The last point's cell, positions and forces are:

```
  volume of cell :     2176.71
      direct lattice vectors                 reciprocal lattice vectors
    10.777590642  0.536378272  0.196689381     0.090425922  0.038920799  0.023133702
    -4.263216488 10.044911812 -0.235617509    -0.005301594  0.097857336  0.023640657
    -2.924816223 -4.920168943 19.710468668    -0.000965729  0.000781392  0.050786210

 POSITION                                       TOTAL-FORCE (eV/Angst)
 -----------------------------------------------------------------------------------
      0.17150      1.26306     19.22564        -0.002647      0.002436      0.001983
      1.09771      2.35642     11.59860         0.006209      0.008883     -0.003216
      1.64322      4.02185      9.40734         0.005671     -0.003335     -0.001959
      2.88600      4.73605      1.92902         0.005108      0.001349      0.001702
      4.45565     -1.49751     11.90684        -0.008565      0.003725     -0.021396
      3.60536      4.65111     14.80952        -0.002211      0.009389      0.002057
     -0.48683      0.36906      2.56165         0.004787     -0.012773     -0.010244
      6.27310      3.18676      6.58679        -0.000417     -0.001381      0.001047
      6.48994     -1.18023      7.13862         0.001669     -0.000667     -0.000414
     -4.64061      3.45151     19.12371         0.000364     -0.000202     -0.000333
     -2.53742     -2.54743     18.66949        -0.008270      0.001303     -0.016076
     -3.75948      2.22423     11.84749         0.000549      0.003768     -0.000754
      5.91966      0.75527      2.12194         0.001191      0.002577     -0.000064
      0.22969      4.02195      6.86360        -0.001070     -0.002058     -0.001863
      5.40091      6.80064      4.55711         0.001490     -0.000934     -0.000965
     -1.91408     -2.09371     12.69195         0.003175     -0.003015     -0.001296
      5.07348      0.65321     16.19503         0.002970     -0.002766      0.003921
      4.83400     -3.44419     17.20032         0.000873     -0.001340      0.001101
     -3.14190      5.98825      9.21425        -0.002447      0.000310      0.003353
     -2.24262      4.69729      2.08941        -0.003307      0.001991      0.000186
      1.52483      3.04133     19.03618         0.001899      0.001880     -0.001342
      2.45701      6.12618     12.06639         0.007331     -0.003575     -0.000748
     -2.62661      5.33142      5.86926        -0.001316     -0.003169      0.001768
      8.62782      1.03719      6.14799        -0.001469      0.004899     -0.005018
      2.77690      1.31070      1.08031        -0.006314     -0.000239      0.007537
      0.88417      6.84452      4.65130        -0.001899      0.000423      0.001401
     -3.30515      0.48819     19.00438        -0.000430      0.000099     -0.001735
      7.06914     -0.15452     10.31101        -0.000147     -0.006323      0.001589
     -3.95571      5.46967     12.64707        -0.000694      0.001531     -0.000581
     -1.18407      4.26458     18.52128         0.000735     -0.001073      0.001594
      3.40945      4.72950      6.24740         0.000519      0.001798     -0.001209
      5.88490      3.81319      3.29034        -0.001195     -0.000102      0.000587
      0.03013     -1.50462     17.14322         0.003563      0.003610     -0.002848
      4.54310      0.53452      5.16785         0.000235      0.002922      0.001649
      3.06343     -1.81719     14.83994        -0.002206      0.008377      0.000360
     -0.00800      3.21816      3.67629        -0.000317      0.019200      0.011295
      5.20474      4.14591      9.66821        -0.001454      0.004996     -0.001166
      3.96411      8.47540      2.16078        -0.001273     -0.003289      0.001525
     -4.23853      3.12399     15.86978         0.000790     -0.003192     -0.000965
      7.17571     -1.92556     15.71314         0.005493      0.000590      0.033220
      3.32694      5.03584     18.14418        -0.004262     -0.007569      0.001146
      5.34912      7.87359      7.65994         0.002512     -0.006431     -0.004089
     -1.87607      2.97291      9.20544        -0.000914      0.002048      0.002405
      8.27846      2.40725      0.58155        -0.000474      0.002376      0.002979
     -2.67027      7.95018      2.88573        -0.002220     -0.004555      0.002342
     -0.07818      7.11630      8.56503        -0.003673      0.000813      0.003779
      1.87001      2.04039     16.28764        -0.000815     -0.003984     -0.000521
      4.22531      1.64559     13.06523         0.000586      0.004312     -0.001582
      1.47853      0.90866      7.37773         0.000542      0.000157      0.000544
     -0.36079      4.43312     14.53348         0.009174     -0.013052     -0.000451
      1.01465     -1.06955     10.99461         0.009291     -0.001260     -0.000942
     -1.69254      0.82851     13.83027         0.002753      0.004187     -0.000634
      3.74060      1.36583     19.60526         0.002616      0.000854     -0.002732
      2.88914      3.18922      3.54267         0.005491     -0.006454     -0.004782
      4.26229      4.30849      0.19267        -0.000196     -0.009535      0.000432
      2.88524      5.81270      9.08030         0.000419      0.001307     -0.002176
      1.72222      6.47154      1.36753         0.000238     -0.004166     -0.009925
     -1.44277      8.13070      5.52354        -0.000449      0.002639      0.003427
     -0.94499      1.25548     17.17529        -0.000404     -0.001265      0.000788
      1.17724      0.90593     13.27107        -0.001089     -0.003628     -0.000415
      2.65969      2.11513      9.99058        -0.003564     -0.001863      0.000947
      0.15088      4.25790     11.11336        -0.006896     -0.000585     -0.005856
     -2.76063      5.71220     15.19544        -0.009695      0.002439      0.006445
     -1.04244      0.05618      8.61516        -0.005946      0.006591      0.005189
 -----------------------------------------------------------------------------------
    total drift:                               -0.001131     -0.000274     -0.017221
```

The levels, in eV, are:

```
on the mesh  k = 0.5000 0.0000 0.0000  highest filled -0.1569  lowest empty 3.6070
on the mesh  k = 0.0000 0.5000 0.0000  highest filled -0.1784  lowest empty 3.4543
```

The gap is 3.4543 − (-0.1569) = 3.6112 eV.

The table follows the longest of each kind of bond that the unstrained crystal has, which are the contacts within 1.2 times an atom's nearest distance and under 1 Å longer than the sum of the covalent radii, or else under 1.1 times that sum, counting only a cation's distances to anions. Together, the steps are:

| strain (%) | stress (GPa) | energy (meV/atom) | volume (Å³/atom) | space group | gap on the mesh (eV) | longest Ca–Br (Å) | longest Ca–O (Å) | longest K–Br (Å) | longest K–O (Å) | longest Pb–Br (Å) | longest Pb–O (Å) |
| --- | --- | --- | --- | --- | --- | --- | --- | --- | --- | --- | --- |
| 0.00 | -0.004 | 0.00 | 32.099 | P1 | 3.683 | 3.003 | 2.224 | 3.775 | 2.845 | 3.383 | 2.377 |
| 4.00 | 0.566 | 2.54 | 32.483 | P1 | 3.659 | 2.995 | 2.227 | 4.033 | 2.877 | 3.591 | 2.375 |
| 8.16 | 0.777 | 7.96 | 32.859 | P1 | 3.651 | 2.993 | 2.241 | 4.893 | 2.893 | 3.919 | 2.364 |
| 12.49 | 0.967 | 15.05 | 33.366 | P1 | 3.709 | 2.991 | 2.253 | 5.393 | 2.901 | 4.308 | 2.344 |
| 16.99 | 0.959 | 23.06 | 33.889 | P1 | 3.698 | 3.011 | 2.246 | 5.851 | 2.920 | 4.881 | 2.357 |
| 21.68 | 0.929 | 30.72 | 34.011 | P1 | 3.611 | 3.017 | 2.243 | 6.201 | 2.910 | 5.312 | 2.335 |

In the relaxed steps the other five stresses stay within 0.013 GPa of the unstrained cell's. The first step's rise in stress over its strain is 14.3 GPa, where the elastic tensor, calculated separately, gives 19.3 for a very small one. The work of a step is the mean of stress times volume at its two ends, times its logarithmic strain, summed over the components. Up to step 3 that comes to 14.8 meV per atom, against a rise in energy of 15.0.

The highest stress is 0.97 GPa, at step 3, so the peak lies at a strain between 8.2 and 17.0%. If the curve bends downwards, no step rises by more than the one before it, so the peak is at most 2 × 0.967 − 0.777 = 1.16 GPa. The strength is then 0.97 to 1.16 GPa. At step 4 the bond that has stretched most in proportion, which need not be the longest, is K–Br, from 3.47 Å at rest to 5.85. By the last relaxed step a new bond has formed, K–Br, from 4.79 Å at rest to 3.27, so the structure is rearranging and not only stretching. A contact that was no bond at rest counts as a new one once it comes from beyond 1.25 to within 1.15 times its atom's nearest distance at rest, or from beyond 1.5 to within 1.2, if it is then under 1 Å longer than the sum of the covalent radii.

### The shear on (0 0 −1) along [1 0 0]

In Cartesian axes the plane's normal is (0.00, 0.00, -1.00), and the side that it faces slides along (1.00, 0.00, 0.00). Each step adds a strain of 5.3% to the last cell.

Step 1:

```
point 1
DAV:  12    -0.129688222784E+04   -0.84296E-06   -0.16690E-05  3200   0.121E-02
   1 F= -.12968822E+04 E0= -.12968822E+04  d E =-.419854-109
  in kB      -0.52545    -0.15431    -0.07159    -0.05279    -0.20678     2.24426
  largest force 101.5 meV/Å
point 2
DAV:  12    -0.129689491047E+04    0.86155E-07   -0.25648E-05  3240   0.124E-02
   1 F= -.12968949E+04 E0= -.12968949E+04  d E =-.138701E-80
  in kB      -0.29115    -0.35428    -0.31955     0.01447     0.04121     2.49265
  largest force 40.6 meV/Å
point 3
DAV:   7    -0.129689559929E+04    0.74030E-06   -0.12106E-05  2928   0.154E-02
   1 F= -.12968956E+04 E0= -.12968956E+04  d E =-.225308E-73
  in kB      -0.32134    -0.30836    -0.31028     0.00008     0.02804     2.41382
  largest force 9.0 meV/Å
point 4
DAV:   8    -0.129689453925E+04    0.22569E-05   -0.11593E-05  2760   0.159E-02
   1 F= -.12968945E+04 E0= -.12968945E+04  d E =-.218971E-69
  in kB      -0.26085    -0.20032    -0.21163    -0.01829     0.00751     2.34138
  largest force 30.0 meV/Å
point 5
DAV:   7    -0.129689565263E+04   -0.16906E-05   -0.26467E-05  3792   0.230E-02
   1 F= -.12968957E+04 E0= -.12968957E+04  d E =-.222754E-66
  in kB      -0.28018    -0.25655    -0.25699    -0.00820     0.01743     2.40452
  largest force 9.5 meV/Å
```

The last point's cell, positions and forces are:

```
  volume of cell :     2048.11
      direct lattice vectors                 reciprocal lattice vectors
    11.731354283 -0.023987143 -0.000210781     0.085326145  0.041025409  0.033964120
    -5.194233533 10.829687855 -0.032047011     0.000189654  0.092511353  0.027583621
    -4.117606342 -4.807258431 16.151138999     0.000001490  0.000184096  0.061970313

 POSITION                                       TOTAL-FORCE (eV/Angst)
 -----------------------------------------------------------------------------------
     -0.94511      1.60050     15.62818        -0.002385     -0.000062     -0.003824
      0.46742      1.55879      8.89182         0.006216      0.001930      0.005719
      1.25524      3.99283      7.76445        -0.001914      0.001664     -0.009120
      2.79072      4.13003      1.06093         0.005493     -0.002997      0.003823
      4.63240     -1.66273      9.87035        -0.003372     -0.000453      0.000206
      3.31183      4.50151     12.09248         0.002145     -0.002417     -0.004031
     -1.05096      0.60886      2.21995        -0.000963      0.001282      0.001095
      6.39255      2.72820      5.86637        -0.000656      0.006110     -0.002263
      1.87507      9.02932      5.22810        -0.000625      0.000931     -0.000655
     -2.30604      8.77053      0.33025         0.000380     -0.001741      0.000161
     -3.73390     -1.98318     15.42455         0.005651     -0.001358      0.006896
     -4.99809      2.45639     10.30373        -0.002218     -0.004636      0.003653
      6.63772      0.61863      1.77683        -0.003268      0.000134     -0.000156
     -0.42805      4.49255      5.50543         0.001725     -0.000992     -0.001046
      5.50511      6.89337      3.91920         0.001659      0.001806     -0.001870
      8.55279     -1.89409     10.17598         0.000857      0.000187      0.001534
      4.27371      0.36971     13.95257        -0.001627      0.000704     -0.001813
      4.91690     -3.94656     13.35271         0.000326      0.000114      0.000166
     -4.36947      6.36991      8.38978         0.001854      0.000236      0.004790
     -2.87384      4.96379      2.12356        -0.000922     -0.004366      0.002043
      0.36104      3.40894     15.67075         0.000469     -0.000539     -0.000514
      1.34638      6.38750     10.50490        -0.000335     -0.001525      0.000205
     -3.55356      5.93631      5.20521         0.001822     -0.000303      0.000485
      8.70290      0.99960      4.64867         0.002733     -0.000907     -0.001466
      3.73591      1.05156      0.26557        -0.001096      0.001841      0.001029
     -0.66856      7.57955      3.15380        -0.000550     -0.000402     -0.000264
     -4.61119      1.12953     15.72586         0.000124     -0.000306     -0.000375
      6.92226      0.03728      8.04435        -0.001707      0.000067      0.002223
     -6.26381      6.82801     11.02195        -0.000685     -0.000799      0.000789
     -2.20223      4.77332     15.04095        -0.000837      0.000358      0.000804
      2.74546      5.29305      4.67576        -0.002506     -0.000046     -0.000778
      5.78815      3.68547      2.75213        -0.000943      0.001728      0.000381
     -1.40713     -1.03679     13.44114         0.000033     -0.000567      0.001159
      4.59915      0.31697      4.59202        -0.001246      0.000312     -0.001088
      2.43366     -2.00005     12.63333        -0.001787      0.001516     -0.001492
     -0.02256      3.55408      2.49662         0.001411     -0.000700     -0.001028
      4.87536      4.19279      8.26441        -0.000506     -0.001354     -0.000933
      3.57952      8.78813      2.21817         0.000540     -0.001434     -0.000686
     -5.70149      3.58501     13.30645        -0.000620      0.001115     -0.000529
      6.54656     -1.11779     12.47592         0.000425     -0.000801      0.000848
      2.23274      5.58402     15.12828         0.000611      0.000590      0.001106
      4.78030      8.37408      6.89790         0.001813     -0.001050      0.002048
     -2.60785      3.46677      7.68938         0.001685     -0.000535      0.000589
      8.78727      2.43955      0.06103        -0.000666      0.000640      0.000837
     -4.13039      9.23042      2.91095        -0.000776     -0.000889      0.000140
     -0.25115      7.31937      7.09261        -0.000785     -0.001054      0.000773
      0.53978      2.75700     12.78319        -0.000493      0.000048     -0.000692
      3.51256      1.42185     10.75252        -0.001957      0.001682     -0.000594
      0.60727      1.21607      5.41017         0.001748      0.000985      0.000077
     -2.76620      5.18933     11.17834        -0.001131      0.000854     -0.000761
      1.79485     -1.41072      8.37190        -0.001075      0.001196      0.001712
     -2.16013      1.07903     10.57175         0.000666     -0.000992      0.001636
      6.78273      6.63050      0.21959        -0.000367     -0.000223     -0.000770
      2.95100      2.70991      2.73735         0.002227     -0.004336      0.000769
      0.28867     -0.41828     15.74183        -0.000492      0.000374     -0.008403
      2.41683      5.84474      7.68425         0.000992      0.001229     -0.002320
      1.83619      6.10618      1.42934        -0.001048      0.000490     -0.002056
     -2.34878      8.78178      5.12827        -0.000467      0.000824      0.000899
     -2.29386      1.83331     13.79949        -0.002841      0.004543     -0.001966
      0.78195      0.18480     10.65818         0.000537     -0.000910      0.001613
      2.30239      1.97496      7.65133         0.000215      0.000917     -0.001128
     -0.23572      3.64999      9.47375         0.001592      0.003162     -0.000923
     -4.41574      6.35975     13.14881         0.001700     -0.001587      0.002870
     -1.61278      0.61304      7.33361        -0.004787      0.000714      0.000468
 -----------------------------------------------------------------------------------
    total drift:                                0.000515     -0.001425     -0.013549
```

The levels, in eV, are:

```
on the mesh  k = 0.5000 0.5000 0.0000  highest filled 0.2054  lowest empty 3.8504
on the mesh  k = 0.5000 0.0000 0.0000  highest filled 0.1459  lowest empty 3.8148
```

The gap is 3.8148 − 0.2054 = 3.6094 eV.

Step 2:

```
point 1
DAV:  12    -0.129662728425E+04   -0.40442E-06   -0.88820E-06  2624   0.107E-02
   1 F= -.12966273E+04 E0= -.12966273E+04  d E =-.231910-114
  in kB      -0.30581    -0.02196    -0.00333    -0.05553    -0.12723     5.27004
  largest force 34.6 meV/Å
point 2
DAV:   9    -0.129663087602E+04   -0.54227E-06   -0.24680E-05  3696   0.203E-02
   1 F= -.12966309E+04 E0= -.12966309E+04  d E =-.317902E-90
  in kB      -0.29190    -0.28740    -0.28119    -0.01720     0.01483     5.29809
  largest force 9.4 meV/Å
```

The last point's cell, positions and forces are:

```
  volume of cell :     2053.36
      direct lattice vectors                 reciprocal lattice vectors
    11.773788541 -0.010143418 -0.000116918     0.084970229  0.041107802  0.038815947
    -5.198523582 10.832825013 -0.092587721     0.000080049  0.092591133  0.028161397
    -5.002712019 -4.907054085 16.147996933     0.000001074  0.000531187  0.062088935

 POSITION                                       TOTAL-FORCE (eV/Angst)
 -----------------------------------------------------------------------------------
     -1.78617      1.51017     15.61931         0.000068      0.000891      0.001256
     -0.03861      1.48734      8.80051        -0.002705      0.001656      0.000513
      0.89033      3.93596      7.80786         0.001015     -0.002293      0.004923
      2.68579      4.10774      0.96811        -0.006124     -0.001684     -0.006864
      4.13864     -1.66132      9.78800         0.000237     -0.000650     -0.001271
      2.58580      4.47342     12.22574        -0.000897     -0.000396     -0.000175
     -1.18068      0.63086      2.25332         0.000371      0.001007      0.000097
      6.08248      2.63118      5.82701         0.001161     -0.000427      0.000792
      1.63340      9.05164      5.14765         0.000232      0.000887      0.000320
     -2.34023      8.78486      0.35598        -0.000828      0.000439     -0.000414
     -4.48221     -2.04256     15.39816        -0.001824     -0.000318      0.000503
     -5.63804      2.26978     10.41325        -0.001713     -0.001088     -0.002013
      6.60426      0.69000      1.71077         0.001657      0.000900     -0.000088
     -0.66186      4.48151      5.45225         0.000077      0.000120      0.000640
      5.26931      6.93068      4.06351         0.000841     -0.000755     -0.000654
      7.99257     -1.89858     10.15420        -0.001002      0.001441     -0.000627
      3.51304      0.21182     13.92837         0.000853     -0.000391      0.000589
      4.20181     -4.04618     13.32982        -0.000252     -0.000454     -0.000369
     -4.87622      6.30931      8.39320         0.000047     -0.000014     -0.000710
     -3.04523      4.92798      2.16374         0.000497     -0.000416     -0.000436
     -0.44622      3.30350     15.68602         0.000717      0.000275      0.001727
      0.76641      6.38788     10.51430        -0.000509      0.002092      0.001286
     -3.79264      5.98672      5.23074         0.000390     -0.000997      0.000263
      8.43870      1.04575      4.53510        -0.001718      0.001673     -0.003720
      3.71526      1.06331      0.19273         0.000632      0.001372      0.000836
     -0.85966      7.44447      3.12641         0.000001      0.000180      0.000915
     -5.41527      1.06612     15.64027         0.000008      0.000524     -0.002713
      6.40789      0.05911      7.98631        -0.000583     -0.000589      0.000439
     -6.97076      6.68265     10.92168        -0.000922     -0.000083     -0.000732
     -2.95216      4.70087     14.96370         0.001004      0.000010      0.000081
      2.55037      5.21457      4.75222         0.000550     -0.000067      0.000265
      5.63040      3.77150      2.73539         0.001687     -0.001488      0.000418
     -2.12999     -1.12110     13.35211         0.001895      0.000482      0.000002
      4.39509      0.26358      4.36445         0.000442      0.000576      0.000329
      1.80425     -2.12575     12.42217         0.000652      0.001465     -0.000456
     -0.12791      3.57395      2.43299        -0.001202     -0.000736     -0.000158
      4.53617      4.03122      8.19884         0.000528     -0.000588     -0.000875
      3.51693      8.79766      2.18659         0.000497      0.001094      0.002175
     -6.43527      3.58371     13.33490        -0.000267     -0.001869     -0.000439
      5.92681     -0.99846     12.39500         0.001470      0.003815     -0.002000
      1.39584      5.53180     15.17477        -0.000279      0.000992      0.000401
      4.36102      8.33381      6.96285        -0.001736     -0.001918     -0.001529
     -2.91971      3.45651      7.56712         0.001720      0.002051     -0.002729
      8.78095      2.50045     -0.01302         0.000020      0.000292      0.001486
     -4.33724      9.14825      2.85612        -0.000383     -0.001161     -0.000341
     -0.46299      7.30970      7.02397         0.001234     -0.000361     -0.000283
     -0.17108      2.64181     12.80849         0.000894     -0.000019      0.000660
      2.86824      1.44784     10.77727         0.000791     -0.001220     -0.000064
      0.28223      1.19382      5.35781         0.001403      0.001999     -0.000719
     -3.45076      4.97316     11.13730        -0.000083     -0.000986      0.000129
      1.32503     -1.46440      8.30643         0.000138      0.000342      0.000098
     -2.69476      1.04066     10.45240        -0.000202     -0.000382     -0.001727
      6.87149      6.60879      0.10127         0.000077     -0.000942     -0.000516
      2.81517      2.71150      2.67853         0.000450      0.001204     -0.000770
     -0.58854     -0.52738     15.76132        -0.002677      0.002033      0.007737
      2.11106      5.76233      7.75754         0.000833      0.000268     -0.000432
      1.80631      6.11524      1.38367         0.001349     -0.001268      0.002354
     -2.53924      8.74437      5.05503         0.000215      0.000185      0.000067
     -3.04722      1.74701     13.74027         0.001368     -0.003277      0.002035
      0.21226      0.10139     10.60143        -0.001373     -0.002825     -0.000677
      1.89827      1.90947      7.67101         0.000592      0.001106     -0.000213
     -0.67982      3.60614      9.44618        -0.002745     -0.000894     -0.002923
     -5.11136      6.25992     13.04692        -0.001869     -0.000527      0.000095
     -1.92107      0.62928      7.32094         0.003280     -0.000283      0.004207
 -----------------------------------------------------------------------------------
    total drift:                               -0.000067      0.004365      0.009727
```

The levels, in eV, are:

```
on the mesh  k = 0.5000 0.5000 0.0000  highest filled 0.1448  lowest empty 3.7410
on the mesh  k = 0.0000 0.5000 0.0000  highest filled 0.0720  lowest empty 3.6992
```

The gap is 3.6992 − 0.1448 = 3.5544 eV.

Step 3:

```
point 1
DAV:  12    -0.129595494843E+04    0.23867E-06   -0.71430E-06  2344   0.110E-02
   1 F= -.12959549E+04 E0= -.12959549E+04  d E =-.294428-117
  in kB       0.07675    -0.33979     1.06340    -0.54732    -1.06694    14.46570
  largest force 513.4 meV/Å
point 2
DAV:  12    -0.129615760631E+04    0.51081E-06   -0.18166E-05  3056   0.205E-02
   1 F= -.12961576E+04 E0= -.12961576E+04  d E =-.426568-103
  in kB       0.15177    -0.06105     0.09672     0.01101    -0.27396     9.23460
  largest force 50.7 meV/Å
point 3
DAV:  11    -0.129618969337E+04    0.91155E-06   -0.12672E-05  2752   0.144E-02
   1 F= -.12961897E+04 E0= -.12961897E+04  d E =-.108977E-96
  in kB      -0.24262    -0.10572    -0.35771     0.05707    -0.15437     7.92103
  largest force 34.5 meV/Å
point 4
DAV:  11    -0.129620496334E+04    0.13817E-05   -0.10492E-05  2544   0.140E-02
   1 F= -.12962050E+04 E0= -.12962050E+04  d E =-.123394E-94
  in kB      -0.43351    -0.16592    -0.42335     0.06048    -0.05048     7.17821
  largest force 40.7 meV/Å
point 5
DAV:  11    -0.129621058301E+04   -0.28930E-06   -0.26344E-05  3312   0.139E-02
   1 F= -.12962106E+04 E0= -.12962106E+04  d E =-.812073E-92
  in kB      -0.39176    -0.40298    -0.42199    -0.01738     0.21025     6.76222
  largest force 54.7 meV/Å
point 6
DAV:   9    -0.129621533050E+04    0.12794E-05   -0.29447E-05  3744   0.272E-02
   1 F= -.12962153E+04 E0= -.12962153E+04  d E =-.117076E-91
  in kB      -0.26074    -0.25298    -0.20975    -0.02938     0.11412     6.65149
  largest force 40.8 meV/Å
point 7
DAV:   9    -0.129622054472E+04    0.16884E-05   -0.18815E-05  3240   0.205E-02
   1 F= -.12962205E+04 E0= -.12962205E+04  d E =-.483431E-89
  in kB      -0.21299    -0.26889    -0.24241    -0.01508     0.01894     6.72594
  largest force 20.7 meV/Å
point 8
DAV:  10    -0.129622443370E+04    0.23487E-05   -0.17604E-05  3152   0.228E-02
   1 F= -.12962244E+04 E0= -.12962244E+04  d E =-.696856E-91
  in kB      -0.27456    -0.33528    -0.36070    -0.02173     0.02461     6.50590
  largest force 29.1 meV/Å
point 9
DAV:  12    -0.129622443446E+04   -0.56643E-07   -0.16975E-05  3048   0.131E-02
   1 F= -.12962244E+04 E0= -.12962244E+04  d E =-.198111-133
  in kB      -0.26142    -0.31649    -0.34466    -0.02194     0.02770     6.50746
  largest force 27.6 meV/Å
point 10
DAV:   8    -0.129622727807E+04    0.31103E-05   -0.25222E-05  3344   0.174E-02
   1 F= -.12962273E+04 E0= -.12962273E+04  d E =-.817728-103
  in kB      -0.29390    -0.27110    -0.29704    -0.00012     0.02105     6.35045
  largest force 5.1 meV/Å
```

The last point's cell, positions and forces are:

```
  volume of cell :     2057.99
      direct lattice vectors                 reciprocal lattice vectors
    11.788159234  0.074455517 -0.000063854     0.084574549  0.040622659  0.044400657
    -5.121962711 10.929921644 -0.243572734    -0.000580188  0.091883666  0.029777421
    -5.906539549 -5.235873702 16.041159729    -0.000008473  0.001395345  0.062791956

 POSITION                                       TOTAL-FORCE (eV/Angst)
 -----------------------------------------------------------------------------------
     -2.63201      1.26195     15.42838        -0.000799      0.001234     -0.000375
     -0.40201      1.49417      8.72727        -0.000514      0.000425      0.002068
      0.64249      3.91216      7.80958         0.001139      0.000620      0.000059
      2.65827      4.20137      0.87670         0.001034      0.000398      0.000940
      3.52160     -1.80582      9.74088        -0.000298     -0.001154      0.000747
      1.84679      4.38536     12.23489        -0.000687      0.000086      0.000140
     -1.27365      0.58377      2.26345         0.001072     -0.001385     -0.000569
      5.76807      2.38489      5.68387        -0.000919     -0.001427     -0.000277
      1.39015      9.08964      4.95327         0.001151      0.000908      0.000798
     -2.29277      8.96821      0.39207         0.001871     -0.000140     -0.000528
     -5.24968     -2.31895     15.13314        -0.001702     -0.001681      0.000032
     -6.24480      2.05637     10.31861        -0.000825     -0.001021     -0.001544
      6.53706      0.76341      1.58583         0.000937      0.000459     -0.000099
     -0.78319      4.50189      5.29487        -0.000357      0.001697      0.000113
      5.09672      6.96657      4.13285        -0.000316     -0.000066     -0.002371
      7.32489     -1.95604      9.92882        -0.001817      0.000010     -0.001007
      2.78639     -0.16795     13.76052         0.000134     -0.000741     -0.000654
     -1.88190      6.34078     12.99532         0.001041     -0.000760      0.002720
     -5.34784      6.36540      8.33956         0.001320      0.002569     -0.000868
     -3.18126      4.93597      2.11120         0.000858      0.000517      0.000104
     -1.27113      3.04915     15.51949        -0.001026      0.001010      0.001716
      0.18408      6.43261     10.50667         0.001393     -0.001369      0.000834
     -3.90708      6.13229      5.27242         0.001242      0.001361     -0.000634
      8.22173      0.92464      4.42074         0.000266     -0.001897      0.000390
      3.65555      1.17589      0.00722        -0.000972     -0.001328      0.000580
     -0.99360      7.31740      3.06067         0.001603      0.000251      0.000166
     -6.24501      0.83944     15.41736         0.000036     -0.000647     -0.000421
      5.46524     -0.00896      7.84485        -0.000845     -0.000628     -0.001056
     -7.73686      6.45750     10.70433        -0.001633      0.000236      0.000677
     -3.78725      4.43211     14.79381         0.000578      0.001588     -0.000180
      2.37177      5.23391      4.71491         0.000679      0.002309     -0.001556
      5.56334      3.87914      2.72659         0.000275     -0.001219     -0.001060
     -2.77617     -1.31121     13.10274        -0.001062     -0.000121     -0.000139
      4.19875      0.11236      3.87852         0.000484     -0.000008     -0.000319
      1.15693     -2.43017     12.05033        -0.001132     -0.000141     -0.000253
     -0.21499      3.55079      2.24527        -0.000428     -0.001170      0.000241
      4.30380      3.96889      7.95547        -0.000172     -0.000550      0.000250
      3.54597      8.83436      2.09170         0.000703      0.000696     -0.000276
     -7.12172      3.51436     13.23031         0.000443     -0.000414     -0.000898
      5.41811     -0.73269     12.14457        -0.001564     -0.004022      0.001356
      0.52683      5.37110     15.06635         0.000307     -0.000254      0.000315
      3.92920      8.35376      6.88000        -0.001191     -0.002176      0.000520
     -3.11944      3.27490      7.19438         0.000847     -0.001064      0.001425
      2.79622     -2.67386     15.91741        -0.000853     -0.000915     -0.000771
     -4.49672      9.04615      2.79266        -0.000016     -0.000730      0.000218
     -0.60056      7.26757      6.93052         0.000234      0.000055      0.000978
     -0.98655      2.56787     12.60831         0.001499      0.000180      0.000164
      2.30096      1.43410     10.82268         0.000621      0.000477      0.000150
      0.21206      1.27544      5.23279         0.000139     -0.000154      0.000062
     -4.14957      4.69488     10.93625         0.000532     -0.001768     -0.002028
      0.75608     -1.46436      8.13543        -0.001687      0.001753     -0.001058
     -3.23358      0.83806     10.04879         0.000100      0.000063      0.001341
      7.00069      6.71204     -0.13345        -0.000860      0.001051     -0.000315
      2.70113      2.82631      2.60963        -0.000991      0.000355     -0.001370
     -1.44380     -0.77660     15.65051        -0.003068     -0.002234      0.000235
      1.87829      5.72990      7.80228        -0.001018      0.000863     -0.004613
      1.82265      6.23256      1.27793        -0.001671     -0.001612      0.000352
     -2.63284      8.78165      4.92731        -0.001355      0.000483      0.000827
     -3.86836      1.46710     13.52633         0.000706      0.002329     -0.000382
     -0.35823      0.09190     10.54019         0.002236      0.002509      0.000095
      1.64789      1.88272      7.73329         0.000528      0.002486     -0.001085
     -1.10173      3.62087      9.24956         0.000664      0.000669      0.003975
     -5.83903      6.08244     12.80193         0.001372     -0.000104     -0.001396
     -1.96794      0.51420      7.14462         0.001733      0.003250      0.003511
 -----------------------------------------------------------------------------------
    total drift:                               -0.001916      0.000458     -0.005888
```

The levels, in eV, are:

```
on the mesh  k = 0.5000 0.5000 0.0000  highest filled 0.1256  lowest empty 3.6660
on the mesh  k = 0.0000 0.5000 0.0000  highest filled 0.0784  lowest empty 3.6487
```

The gap is 3.6487 − 0.1256 = 3.5231 eV.

Step 4:

```
point 1
DAV:  12    -0.129575007343E+04   -0.26052E-06   -0.48143E-06  2152   0.105E-02
   1 F= -.12957501E+04 E0= -.12957501E+04  d E =-.186021E-93
  in kB      -0.04659    -0.13173    -0.31501    -0.10249    -0.05917     7.62702
  largest force 40.1 meV/Å
point 2
DAV:   9    -0.129575601343E+04    0.18578E-05   -0.73403E-06  2312   0.158E-02
   1 F= -.12957560E+04 E0= -.12957560E+04  d E =-.318729E-66
  in kB      -0.30053    -0.25019    -0.28800    -0.02713     0.02266     7.76445
  largest force 10.7 meV/Å
point 3
DAV:   7    -0.129575637793E+04    0.29001E-05   -0.85997E-06  2440   0.207E-02
   1 F= -.12957564E+04 E0= -.12957564E+04  d E =-.288179E-57
  in kB      -0.31884    -0.30830    -0.31418    -0.03942     0.01457     7.71123
  largest force 5.8 meV/Å
point 4
DAV:   9    -0.129575555009E+04    0.14298E-05   -0.51482E-06  2048   0.178E-02
   1 F= -.12957556E+04 E0= -.12957556E+04  d E =-.309033E-54
  in kB      -0.26028    -0.27750    -0.24800    -0.03119     0.00938     7.61060
  largest force 16.9 meV/Å
point 5
DAV:   9    -0.129575644688E+04    0.27759E-06   -0.44575E-06  1856   0.133E-02
   1 F= -.12957564E+04 E0= -.12957564E+04  d E =-.592811E-50
  in kB      -0.28713    -0.27116    -0.27202    -0.02435     0.01618     7.67837
  largest force 7.5 meV/Å
point 6
DAV:   7    -0.129575631171E+04    0.59313E-06   -0.89232E-06  2400   0.183E-02
   1 F= -.12957563E+04 E0= -.12957563E+04  d E =-.942618E-48
  in kB      -0.29451    -0.28272    -0.27022    -0.00543     0.01664     7.63746
  largest force 5.9 meV/Å
```

The last point's cell, positions and forces are:

```
  volume of cell :     2061.07
      direct lattice vectors                 reciprocal lattice vectors
    11.808849073  0.010818941 -0.000885916     0.084648348  0.041106923  0.050000128
    -5.178249077 11.101035543 -0.359982850    -0.000081085  0.091053667  0.031140023
    -6.745101855 -5.441231632 15.892639668     0.000002882  0.002064740  0.063630347

 POSITION                                       TOTAL-FORCE (eV/Angst)
 -----------------------------------------------------------------------------------
     -3.47799      1.10474     15.24661        -0.003062      0.001993      0.000170
     -0.86994      1.46779      8.61855        -0.000063     -0.000080     -0.001053
      0.28897      3.89150      7.80801        -0.000759      0.000897     -0.000434
      2.56866      4.23130      0.81358        -0.001473      0.001973      0.001669
      2.94743     -2.10519      9.58864        -0.000067      0.000957      0.000403
      1.10882      4.30248     12.21633         0.000092      0.000391      0.000748
     -1.42015      0.54238      2.27766         0.000971     -0.001036      0.000800
      5.46137      2.20287      5.55476         0.000300      0.000459     -0.001079
      1.11799      9.11369      4.66532         0.000883     -0.001695     -0.000826
     -2.38940      9.21760      0.43474        -0.000174     -0.001100      0.000285
     -6.01619     -2.47663     14.85073         0.001253      0.000289      0.000665
     -6.89437      1.96478     10.13662        -0.000394      0.000449      0.000017
      6.36917      0.82479      1.43822         0.000086     -0.000794      0.000574
     -0.95719      4.58514      5.16858         0.000205      0.001029     -0.000174
      4.94991      6.94960      4.22690        -0.000190     -0.002509      0.000061
      6.68619     -2.12407      9.74902        -0.000375      0.000088     -0.001704
      2.03324     -0.46064     13.54679         0.000046     -0.000850     -0.000054
     -2.70152      6.19843     12.75271        -0.001282     -0.002959      0.000281
     -5.88691      6.60579      8.39857        -0.000339      0.001487     -0.000508
     -3.34883      4.99756      2.04641         0.000784     -0.001446      0.000225
     -2.07465      2.86484     15.36565         0.000427      0.001543     -0.002613
     -0.45228      6.41521     10.45309         0.000838     -0.000541     -0.000994
     -4.05204      6.34288      5.41118        -0.000719      0.000248      0.000079
      7.92289      0.75091      4.24382         0.000206     -0.000520      0.001628
     -3.11980     -4.21316     15.60279         0.000147     -0.000665      0.001337
     -1.20060      7.32814      2.98352        -0.000708      0.000155     -0.000001
     -7.08628      0.69468     15.14580         0.001283     -0.000335      0.000384
      4.56130     -0.10145      7.60031         0.000044     -0.000186      0.000424
     -8.48236      6.42925     10.58717         0.000149     -0.002027      0.000238
     -4.54261      4.31120     14.63809         0.001640      0.000347     -0.001007
      2.17464      5.24255      4.55285        -0.000303      0.000184     -0.000374
      5.44878      3.91305      2.72401        -0.002831      0.002775     -0.000280
     -3.47853     -1.35134     12.83255        -0.000570     -0.001625     -0.000090
      3.98647     -0.00934      3.52617         0.000438     -0.000818      0.000494
      0.47162     -2.70228     11.67576        -0.001014      0.001276      0.001193
     -0.37492      3.54010      2.08611         0.001011     -0.000897      0.002160
      4.01608      3.94868      7.73454        -0.000447     -0.000911      0.000081
      3.52033      8.76604      2.07285         0.000497     -0.001044     -0.000319
     -7.82762      3.47168     13.06330         0.000046      0.001020     -0.000792
      4.74795     -0.84652     11.90476        -0.000315     -0.000538      0.000260
     -0.35948      5.27206     14.93024        -0.000324     -0.000199      0.000033
      3.46376      8.37601      6.80031         0.001063      0.000241      0.000144
     -3.36187      3.20323      6.82470         0.000014     -0.000339      0.001339
      1.79603     -2.90132     15.66896         0.000087      0.000103      0.000073
     -4.70483      9.10853      2.78227        -0.001083     -0.000744      0.000711
     -0.67855      7.34109      6.81700        -0.001355     -0.000546     -0.000158
     -1.77159      2.45876     12.41088         0.001134      0.000684     -0.001101
      1.65418      1.37481     10.84398        -0.000157     -0.000143     -0.000546
      0.02820      1.37185      5.12778        -0.000161     -0.000795     -0.000291
     -4.82909      4.54129     10.73506        -0.000881      0.001003     -0.001544
      0.31951     -1.43931      7.91123        -0.000706      0.000099      0.000457
     -3.84447      0.71894      9.62104         0.001124     -0.000218      0.002032
      0.31887      1.31088     15.60562        -0.000418     -0.000029     -0.001140
      2.50443      2.92497      2.59591         0.001766      0.000642      0.002573
     -2.32025     -0.95210     15.50189         0.004405     -0.001329      0.002631
      1.57972      5.66633      7.86333        -0.000913      0.001596     -0.005631
      1.75497      6.29022      1.20456         0.001754      0.003288     -0.000903
     -2.78867      8.92709      4.86385        -0.000096     -0.000986     -0.001465
     -4.66449      1.35194     13.32726        -0.001585      0.001946     -0.002439
     -0.99691      0.06095     10.40550         0.003112     -0.000510     -0.001025
      1.27268      1.83326      7.75475        -0.001436      0.001331      0.001240
     -1.58654      3.60481      9.06135         0.000698      0.001272      0.003225
     -6.52933      5.97086     12.63210        -0.000526     -0.000595      0.000791
     -2.22967      0.44190      6.92976        -0.001777     -0.000760     -0.000884
 -----------------------------------------------------------------------------------
    total drift:                               -0.006088     -0.001977      0.004876
```

The levels, in eV, are:

```
on the mesh  k = 0.5000 0.5000 0.0000  highest filled 0.1704  lowest empty 3.5790
```

The gap is 3.5790 − 0.1704 = 3.4086 eV.

Step 5:

```
point 1
DAV:  14    -0.129493186582E+04   -0.21752E-05   -0.54480E-06  2032   0.835E-03
   1 F= -.12949319E+04 E0= -.12949319E+04  d E =-.361413E-69
  in kB       0.05977    -0.39630     2.03544    -0.45529    -0.50265    16.36086
  largest force 441.6 meV/Å
point 2
DAV:  12    -0.129513395305E+04    0.23416E-05   -0.90500E-06  2584   0.135E-02
   1 F= -.12951340E+04 E0= -.12951340E+04  d E =-.482459E-55
  in kB       0.30810     0.01230     0.04276    -0.10633    -0.03157    10.99254
  largest force 55.5 meV/Å
point 3
DAV:  10    -0.129514964201E+04    0.21733E-05   -0.16088E-05  3136   0.202E-02
   1 F= -.12951496E+04 E0= -.12951496E+04  d E =-.429362E-45
  in kB      -0.15016    -0.21933    -0.38264    -0.11246     0.03079     9.92346
  largest force 18.1 meV/Å
point 4
DAV:   9    -0.129515282368E+04    0.46106E-06   -0.40646E-06  2008   0.113E-02
   1 F= -.12951528E+04 E0= -.12951528E+04  d E =-.100410E-41
  in kB      -0.29055    -0.29112    -0.33817    -0.06668     0.00628     9.63040
  largest force 9.5 meV/Å
point 5
DAV:   8    -0.129515363508E+04   -0.18699E-05   -0.12839E-05  2744   0.164E-02
   1 F= -.12951536E+04 E0= -.12951536E+04  d E =-.138170E-39
  in kB      -0.31521    -0.32605    -0.27529    -0.01751     0.01946     9.56156
  largest force 9.2 meV/Å
```

The last point's cell, positions and forces are:

```
  volume of cell :     2062.45
      direct lattice vectors                 reciprocal lattice vectors
    11.865557148 -0.042972340 -0.000941080     0.084432557  0.041597953  0.055013232
    -5.234428449 11.150960449 -0.398103288     0.000331949  0.090964672  0.031664874
    -7.604399773 -5.476398565 15.811939463     0.000013383  0.002292728  0.064043862

 POSITION                                       TOTAL-FORCE (eV/Angst)
 -----------------------------------------------------------------------------------
     -4.27573      1.03650     15.21202        -0.000742      0.001145     -0.006705
     -1.34745      1.46799      8.59015        -0.001910      0.000173     -0.000004
     -0.11086      3.88846      7.79330        -0.001523      0.001890     -0.001349
      2.49346      4.16246      0.78006         0.000459      0.002711     -0.001188
      2.43664     -2.28412      9.46603        -0.000993     -0.002330     -0.000777
      0.50150      4.38561     12.26471        -0.000075     -0.001419     -0.000241
     -1.64685      0.55324      2.24924         0.001306      0.000656      0.001703
      5.21389      2.07215      5.57231         0.002213     -0.000037     -0.001085
      0.87217      9.02476      4.48308        -0.000830     -0.000083      0.000156
     -2.55640      9.23342      0.43176         0.000186     -0.001009     -0.002062
     -6.77280     -2.49956     14.65420         0.000328     -0.000294      0.001772
     -7.52232      1.96841     10.07619        -0.000122      0.000600      0.000163
      6.20075      0.71804      1.36588         0.000065      0.003106      0.001148
     -1.21745      4.61433      5.09526         0.002558     -0.001755      0.001395
      4.73933      6.95442      4.30506         0.000495     -0.000482      0.002915
      6.17518     -2.16623      9.68581         0.000654     -0.000542      0.000265
      1.34794     -0.58534     13.45786        -0.001063      0.000131     -0.000396
     -3.40656      6.14484     12.63918        -0.000398     -0.001555      0.000032
     -6.40974      6.69346      8.36891        -0.000660     -0.001004      0.000971
     -3.57448      4.90958      2.05919         0.000156     -0.001165     -0.002247
     -2.84344      2.77904     15.39524        -0.000546      0.000650     -0.008353
     -1.04016      6.44234     10.45664        -0.002203     -0.002606     -0.000176
     -4.32642      6.43511      5.49848         0.004543     -0.000853      0.001495
      7.66706      0.67370      4.14976        -0.000301     -0.000051      0.000837
     -3.99800     -4.31122     15.32501         0.000587     -0.000551      0.000313
     -1.47871      7.29407      2.93021        -0.000357      0.001014      0.000842
     -7.89505      0.68971     14.96759         0.000584      0.000855     -0.000330
      3.94264     -0.13042      7.52776         0.001183      0.000529      0.000526
     -9.10650      6.45940     10.49512         0.002601      0.000172      0.001833
     -5.23285      4.27056     14.55208        -0.000942      0.000432     -0.002564
      1.91338      5.27636      4.48628        -0.000148     -0.000993     -0.000766
      5.26614      3.91011      2.81270         0.002383     -0.002590     -0.001335
     -4.13942     -1.33042     12.71064        -0.001110     -0.000549      0.002681
      3.78483     -0.05385      3.42444         0.000432     -0.001027      0.000364
     -0.11234     -2.74266     11.49645        -0.000396      0.000345      0.000495
     -0.53290      3.52934      1.95867        -0.000153     -0.000138     -0.000400
      3.65734      3.90784      7.61648         0.001283     -0.001689      0.000549
      3.37435      8.73036      2.09715        -0.000002      0.004587      0.001236
     -8.46680      3.51244     12.94790        -0.002010      0.002837     -0.000135
      4.12014     -0.88550     11.76707        -0.000356     -0.000855     -0.001106
     -1.18426      5.23746     14.90304        -0.000831     -0.000046      0.000200
      3.06408      8.38260      6.78413        -0.000797      0.000356      0.000783
     -3.66462      3.21451      6.64494        -0.002055      0.002165     -0.000694
      0.72805     -3.01760     15.53806         0.002198     -0.000647      0.002558
     -4.97447      9.11244      2.69937         0.005020      0.002689      0.007239
     -0.93123      7.39965      6.74479        -0.001650      0.001188      0.000757
     -2.48487      2.43418     12.36880         0.000900      0.001216     -0.000659
      1.01197      1.44453     10.92258        -0.001330     -0.000946     -0.000741
     -0.25978      1.41633      5.09690        -0.000989     -0.000155      0.002140
     -5.46605      4.53535     10.64815         0.000363      0.000092     -0.000386
     -0.08621     -1.40690      7.75727        -0.001544      0.002177      0.005778
     -4.40809      0.73776      9.40650         0.000006      0.000144      0.001556
     -0.47662      1.17225     15.46901         0.001236      0.001705     -0.001513
      2.30704      2.92822      2.60732         0.000330     -0.000617      0.001321
     -3.17827     -1.05393     15.48524         0.002097     -0.001375     -0.001629
      1.25071      5.61904      7.79173        -0.002113     -0.000659      0.000944
      1.71216      6.24927      1.16485        -0.002399     -0.000725      0.001072
     -3.06451      8.97419      4.81958        -0.003090     -0.001565     -0.006271
     -5.36948      1.35309     13.24531         0.000280     -0.000874      0.005912
     -1.61088      0.11948     10.40111         0.001457     -0.000395     -0.002738
      0.84085      1.79390      7.80340        -0.001676     -0.001511     -0.001764
     -2.02638      3.63534      8.96837         0.000259      0.000548      0.000143
     -7.16529      5.99013     12.55157        -0.003362     -0.000728     -0.003481
     -2.58089      0.42105      6.84544         0.002518     -0.000297     -0.001002
 -----------------------------------------------------------------------------------
    total drift:                                0.003812      0.000289      0.003179
```

The levels, in eV, are:

```
on the mesh  k = 0.5000 0.5000 0.0000  highest filled 0.2184  lowest empty 3.5190
```

The gap is 3.5190 − 0.2184 = 3.3006 eV.

Step 6:

```
point 1
DAV:  13    -0.129420654410E+04    0.41381E-06   -0.46060E-06  2080   0.936E-03
   1 F= -.12942065E+04 E0= -.12942065E+04  d E =-.596734E-55
  in kB       0.16447    -0.35202     2.60380    -0.41995    -0.24383    17.97522
  largest force 395.2 meV/Å
point 2
DAV:  13    -0.129443955258E+04    0.12499E-05   -0.16490E-05  2984   0.105E-02
   1 F= -.12944396E+04 E0= -.12944396E+04  d E =-.155597E-37
  in kB       0.31247    -0.17505     0.07330    -0.19566     0.01117    11.90215
  largest force 96.1 meV/Å
point 3
DAV:  12    -0.129447651427E+04    0.13695E-05   -0.95100E-06  2736   0.181E-02
   1 F= -.12944765E+04 E0= -.12944765E+04  d E =-.951960E-31
  in kB      -0.16776    -0.18596    -0.28319    -0.14762     0.09445    10.35513
  largest force 60.7 meV/Å
point 4
DAV:  12    -0.129449646918E+04    0.20473E-05   -0.12778E-05  2880   0.195E-02
   1 F= -.12944965E+04 E0= -.12944965E+04  d E =-.239288E-25
  in kB      -0.47790    -0.28006    -0.55727     0.04514     0.01684     9.21118
  largest force 43.0 meV/Å
point 5
DAV:  11    -0.129451097121E+04   -0.93150E-06   -0.25716E-05  3464   0.210E-02
   1 F= -.12945110E+04 E0= -.12945110E+04  d E =-.648621E-27
  in kB      -0.65557    -0.38822    -0.38094     0.02157     0.09955     8.67331
  largest force 51.0 meV/Å
point 6
DAV:  12    -0.129452837960E+04   -0.89617E-06   -0.20647E-05  3584   0.173E-02
   1 F= -.12945284E+04 E0= -.12945284E+04  d E =-.426006E-44
  in kB      -0.73095    -0.46732    -0.52095     0.01230    -0.06508     8.69949
  largest force 61.9 meV/Å
point 7
DAV:  10    -0.129454700333E+04    0.22672E-05   -0.17435E-05  3200   0.205E-02
   1 F= -.12945470E+04 E0= -.12945470E+04  d E =-.950322E-52
  in kB      -0.46513    -0.60066     0.01633     0.06585     0.01151     8.93368
  largest force 63.2 meV/Å
point 8
DAV:  11    -0.129455879481E+04   -0.44268E-06   -0.96309E-06  2696   0.115E-02
   1 F= -.12945588E+04 E0= -.12945588E+04  d E =-.128977E-56
  in kB       0.04381    -0.21731     0.35657    -0.03714     0.01155     8.88853
  largest force 141.2 meV/Å
point 9
DAV:  12    -0.129455879404E+04    0.21622E-05   -0.22676E-05  3472   0.150E-02
   1 F= -.12945588E+04 E0= -.12945588E+04  d E =-.143160E-63
  in kB       0.05837    -0.20446     0.37270    -0.03773     0.01325     8.89017
  largest force 142.8 meV/Å
point 10
DAV:  10    -0.129458647097E+04   -0.14111E-05   -0.29027E-05  3568   0.165E-02
   1 F= -.12945865E+04 E0= -.12945865E+04  d E =-.156700E-52
  in kB      -0.27426    -0.31940    -0.21774    -0.02488    -0.04653     8.63298
  largest force 50.2 meV/Å
point 11
DAV:  10    -0.129459889732E+04    0.65639E-06   -0.98564E-06  2744   0.134E-02
   1 F= -.12945989E+04 E0= -.12945989E+04  d E =-.587136E-51
  in kB      -0.36125    -0.30805    -0.34126    -0.01964    -0.11712     8.45195
  largest force 35.4 meV/Å
point 12
DAV:  10    -0.129461198370E+04   -0.10856E-07   -0.13500E-05  2984   0.127E-02
   1 F= -.12946120E+04 E0= -.12946120E+04  d E =-.128739E-50
  in kB      -0.40768    -0.30936    -0.40950    -0.03317    -0.15668     8.27561
  largest force 39.0 meV/Å
point 13
DAV:  10    -0.129462560765E+04    0.15012E-05   -0.14519E-05  3032   0.194E-02
   1 F= -.12946256E+04 E0= -.12946256E+04  d E =-.298601E-51
  in kB      -0.39393    -0.39665    -0.44122    -0.05713    -0.09873     8.12138
  largest force 53.5 meV/Å
point 14
DAV:  11    -0.129463690442E+04   -0.79922E-06   -0.20049E-05  2952   0.132E-02
   1 F= -.12946369E+04 E0= -.12946369E+04  d E =-.317055E-54
  in kB      -0.33044    -0.33522    -0.34577    -0.05787    -0.06064     7.95085
  largest force 40.2 meV/Å
point 15
DAV:  12    -0.129464093598E+04    0.24266E-05   -0.54112E-06  2152   0.178E-02
   1 F= -.12946409E+04 E0= -.12946409E+04  d E =-.544076E-62
  in kB      -0.13976    -0.41101    -0.20384    -0.09620     0.21824     7.62030
  largest force 83.8 meV/Å
point 16
DAV:   9    -0.129465195046E+04    0.84304E-06   -0.10299E-05  2688   0.158E-02
   1 F= -.12946520E+04 E0= -.12946520E+04  d E =-.509590E-62
  in kB      -0.23060    -0.32032    -0.10094    -0.16395     0.07431     7.38282
  largest force 42.2 meV/Å
point 17
DAV:  10    -0.129466313856E+04    0.20256E-05   -0.80140E-06  2456   0.166E-02
   1 F= -.12946631E+04 E0= -.12946631E+04  d E =-.266395E-59
  in kB      -0.28127    -0.24356    -0.17203    -0.13350    -0.02571     7.06478
  largest force 39.6 meV/Å
point 18
DAV:  12    -0.129467781525E+04    0.12588E-05   -0.24351E-06  1840   0.123E-02
   1 F= -.12946778E+04 E0= -.12946778E+04  d E =-.665469E-47
  in kB      -0.33560    -0.27576    -0.16677    -0.08524    -0.03180     6.56691
  largest force 43.4 meV/Å
point 19
DAV:  11    -0.129469524949E+04   -0.31426E-06   -0.16524E-05  2848   0.129E-02
   1 F= -.12946952E+04 E0= -.12946952E+04  d E =-.572336E-36
  in kB      -0.37199    -0.36528    -0.31846     0.01413    -0.10574     6.07974
  largest force 60.9 meV/Å
```

The last point's cell, positions and forces are:

```
  volume of cell :     2035.19
      direct lattice vectors                 reciprocal lattice vectors
    11.917227880 -0.268244196  0.003022390     0.084914543  0.045219780  0.060874144
    -5.447657259 11.124354784 -0.664576918     0.002083533  0.092948543  0.034070085
    -8.379919620 -5.629755366 15.871325226     0.000071073  0.003883405  0.064421729

 POSITION                                       TOTAL-FORCE (eV/Angst)
 -----------------------------------------------------------------------------------
     -4.92526      0.79594     15.33028         0.008924     -0.013801     -0.026661
     -1.82216      1.06961      8.50554         0.000706      0.002098      0.024689
     -0.34802      3.47802      7.88269        -0.021267     -0.013147      0.012884
      2.28182      3.96747      0.38358         0.002880      0.029636      0.012924
      1.96975     -2.55832      9.45841        -0.002729      0.003825     -0.003259
      0.05421      4.28168     12.29645         0.004341      0.004953     -0.006871
     10.06407      0.14907      2.25884        -0.012909     -0.005502     -0.009294
      5.03569      1.88617      5.35411         0.004201      0.002147     -0.011915
      0.10708      8.69817      4.63571         0.007496     -0.015283      0.014338
     -2.64702      8.95779      0.23506         0.006911      0.003109      0.004100
     -7.47653     -2.68214     14.22203         0.008943      0.026666      0.017558
     -8.04077      1.97561      9.93527         0.000313     -0.001723      0.003935
      6.14383      0.23509      1.42661         0.000058      0.003106     -0.000246
     -1.86295      4.25201      4.68334        -0.016142     -0.007325      0.001060
      4.12772      6.92129      4.26111         0.002963      0.018753     -0.000816
      5.65001     -2.51851      9.76101         0.003606     -0.004321      0.002700
      0.84120     -0.93944     13.38859         0.003957     -0.003471     -0.002125
     -4.09648      5.73081     12.69775        -0.001033      0.001674     -0.002823
     -6.94058      6.44292      8.06956         0.000819      0.003509     -0.002975
      7.83872      4.40019      1.84389         0.002269      0.008190     -0.005949
      5.03367      8.03621     -0.43970        -0.013879     -0.006042     -0.011001
     -1.75982      6.38494     10.71213        -0.010821     -0.017774     -0.013041
     -4.91750      6.02846      4.93054        -0.008398      0.010438     -0.008620
      7.76054      1.72265      3.69222        -0.004999      0.027674      0.011896
     -4.72974     -4.58584     15.29094         0.005487     -0.006048      0.001946
     -1.87042      6.95806      2.71473        -0.011668      0.009331     -0.008054
     -8.59601      0.75358     15.03158         0.017082     -0.000800      0.022676
      3.63453     -0.53229      7.36638         0.000318      0.001413      0.001390
     -9.83976      6.22710     10.15239        -0.011310     -0.009324     -0.004632
     -5.73317      3.96479     14.70626         0.023931     -0.018578      0.052778
      1.35318      4.86900      4.30682        -0.001982     -0.004612     -0.010106
      4.65364      3.91666      2.69701        -0.014823      0.004141      0.004396
     -4.74009     -1.48532     12.61211         0.001504      0.005410      0.003109
      3.62514     -0.28549      3.40326        -0.011465      0.008483     -0.003871
     -0.74852     -2.76499     11.25505         0.003434      0.004044     -0.001639
     -0.83851      3.32413      1.43505        -0.001808     -0.010506     -0.009623
      3.28305      3.48466      7.36608        -0.008442      0.005432     -0.011301
      2.44521      9.00119      2.53141         0.019162      0.020019      0.004160
     -8.94444      3.43293     12.80967         0.012298      0.026093      0.001758
      3.56603     -0.94166     11.68356         0.007890      0.010610     -0.004824
     -1.81649      4.93137     14.90417         0.002720     -0.006319      0.004527
     -3.94042     -2.63353      7.49122        -0.011442     -0.004950      0.002227
     -4.01211      3.35832      7.00502        -0.013539     -0.004514     -0.008943
     -0.63746     -3.37445     15.15949         0.007104     -0.029940     -0.006226
     -5.62450      8.75958      2.23970        -0.008536     -0.005808      0.003664
     -1.66305      6.84928      6.70669         0.001356     -0.016021      0.020493
     -3.21196      2.25358     12.40257         0.001899     -0.011791      0.003883
      0.27330      1.29214     10.99920        -0.007718     -0.003882     -0.007745
     -0.62856      1.24927      5.12290         0.002139     -0.010537     -0.025691
     -6.06595      4.52044     10.55930        -0.000272      0.003985      0.013247
     -0.34051     -1.85069      7.32237         0.009924      0.022382     -0.016073
     -5.00398      0.66427      9.30890         0.004073      0.000943      0.004342
     -1.13717      0.66784     15.16633         0.006099      0.000532      0.000598
      1.95844      2.57579      2.06351         0.010764     -0.015360      0.006749
     -3.98662     -1.40997     15.46583        -0.007639      0.016010     -0.002368
      0.91511      5.19306      7.33668         0.004249      0.017007      0.000895
      1.79697      6.08141      1.10663         0.009257     -0.021158     -0.015098
     -3.62846      8.54795      4.54586        -0.040132      0.005695      0.019287
     -6.03787      1.26938     13.34980         0.012062     -0.011646      0.010157
     -2.34717     -0.08939     10.47218        -0.005858      0.001047     -0.010755
      0.43119      1.33792      7.83392         0.018116     -0.026834     -0.009418
     -2.16252      3.35447      9.14308         0.015925      0.005744     -0.006522
     -7.88632      6.04861     12.29093        -0.004947      0.011641     -0.013217
     -3.13818      0.49012      6.77241        -0.001423     -0.018723     -0.006666
 -----------------------------------------------------------------------------------
    total drift:                               -0.000187     -0.000311      0.000661
```

The levels, in eV, are:

```
on the mesh  k = 0.5000 0.0000 0.0000  highest filled 0.3343  lowest empty 3.6272
on the mesh  k = 0.5000 0.5000 0.0000  highest filled 0.3011  lowest empty 3.5316
```

The gap is 3.5316 − 0.3343 = 3.1973 eV.

The table follows the longest of each kind of bond that the unstrained crystal has, which are the contacts within 1.2 times an atom's nearest distance and under 1 Å longer than the sum of the covalent radii, or else under 1.1 times that sum, counting only a cation's distances to anions. Together, the steps are:

| strain (%) | stress (GPa) | energy (meV/atom) | volume (Å³/atom) | space group | gap on the mesh (eV) | longest Ca–Br (Å) | longest Ca–O (Å) | longest K–Br (Å) | longest K–O (Å) | longest Pb–Br (Å) | longest Pb–O (Å) |
| --- | --- | --- | --- | --- | --- | --- | --- | --- | --- | --- | --- |
| 0.00 | -0.002 | 0.00 | 32.099 | P1 | 3.683 | 3.003 | 2.224 | 3.775 | 2.845 | 3.383 | 2.377 |
| 5.34 | 0.240 | 1.36 | 32.002 | P1 | 3.609 | 2.971 | 2.231 | 4.147 | 2.861 | 3.321 | 2.385 |
| 10.70 | 0.530 | 5.50 | 32.084 | P1 | 3.554 | 2.965 | 2.240 | 4.496 | 2.873 | 3.553 | 2.395 |
| 16.03 | 0.635 | 11.81 | 32.156 | P1 | 3.523 | 2.971 | 2.248 | 4.952 | 2.950 | 4.451 | 2.399 |
| 21.30 | 0.764 | 19.17 | 32.204 | P1 | 3.409 | 2.998 | 2.254 | 5.354 | 3.000 | 5.093 | 2.403 |
| 26.59 | 0.956 | 28.58 | 32.226 | P1 | 3.301 | 3.067 | 2.263 | 5.639 | 3.005 | 5.410 | 2.408 |
| 31.81 | 0.608 | 35.74 | 31.800 | P1 | 3.197 | 4.057 | 2.258 | 5.947 | 3.624 | 5.233 | 2.401 |

At step 6 the atoms were still moving when the relaxation stopped, with a force of 61 meV/Å, so that row is no relaxed state. In the relaxed steps the other five stresses stay within 0.004 GPa of the unstrained cell's. The first step's rise in stress over its strain is 4.5 GPa, where the elastic tensor, calculated separately, gives 5.0 for a very small one. The work of a step is the mean of stress times volume at its two ends, times its logarithmic strain, summed over the components. Up to step 5 that comes to 28.5 meV per atom, against a rise in energy of 28.6.

The stress was at its highest in the last relaxed step, and the next step did not settle, so that stress, 0.96 GPa at a strain of 26.6%, is only a lower bound on this path's strength. By the last relaxed step a new bond has formed, K–Br, from 4.30 Å at rest to 3.29, so the structure is rearranging and not only stretching. A contact that was no bond at rest counts as a new one once it comes from beyond 1.25 to within 1.15 times its atom's nearest distance at rest, or from beyond 1.5 to within 1.2, if it is then under 1 Å longer than the sum of the covalent radii.

### All the loads

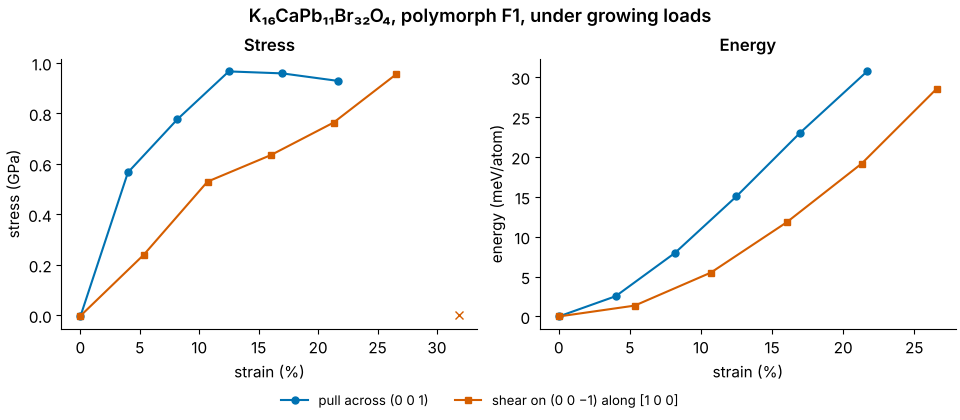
The stress (left) and the energy (right) of polymorph F1 along each load, with the other strains and the atoms relaxed at every step. A curve's peak, which lies near its highest point, is its ideal strength. A curve that ends without a peak gives only a lower bound on its strength. A cross at zero stress marks the strain of a further step, which isn't drawn since its atoms didn't settle.

In the pull across (0 0 1), step 5 stopped short of the limits, with a force of 34 meV/Å. In the shear on (0 0 −1) along [1 0 0], the atoms were still moving when the last step stopped, with a force of 61 meV/Å. By then one K–Br contact had come from 4.30 Å at rest to a bond's 3.19, so the structure may have been changing into another. These strengths are for a perfect crystal at 0 K, with its symmetry kept, and along these loads alone. The weakest direction may be another, and vibrations and flaws would lower them all. Their ranges come from the steps' size alone, and leave out the k-mesh and the functional's error.
